# Simulated properties of Tb2H5Cl, polymorph S4

The nominal charges in Tb2H5Cl are Tb +3, H -1 and Cl -1. A structure search gave the polymorphs and their orderings their names. “The learned potential” is the interatomic potential of that search. Our DFT code, like VASP, is a plane-wave DFT code. These logs supplement a report on the compound, whose other calculations supply the inputs that aren't derived here.

S4, an ordered state, as relaxed in r²SCAN+rVV10 with no U, in fractional coordinates:
P1; a 3.693, b 3.693, c 65.402, α 90.0, β 90.0, γ 120.0
Tb 0.077 0.123 0.925
Tb 0.744 0.454 0.825
Tb 0.077 0.120 0.775
Tb 0.744 0.457 0.975
Tb 0.078 0.121 0.675
Tb 0.094 0.137 0.575
Tb 0.427 0.805 0.525
Tb 0.744 0.453 0.724
Tb 0.425 0.802 0.425
Tb 0.409 0.789 0.325
Tb 0.741 0.454 0.275
Tb 0.093 0.137 0.474
Tb 0.739 0.452 0.175
Tb 0.744 0.458 0.075
Tb 0.078 0.124 0.025
Tb 0.406 0.786 0.225
H 0.744 0.456 0.941
H 0.744 0.454 0.791
H 0.410 0.789 0.929
H 0.411 0.787 0.821
H 0.744 0.453 0.759
H 0.077 0.123 0.959
H 0.411 0.787 0.774
H 0.078 0.123 0.991
H 0.411 0.790 0.976
H 0.077 0.120 0.809
H 0.745 0.454 0.690
H 0.094 0.138 0.541
H 0.412 0.787 0.679
H 0.760 0.470 0.571
H 0.094 0.138 0.509
H 0.078 0.120 0.708
H 0.761 0.471 0.524
H 0.077 0.120 0.740
H 0.411 0.787 0.725
H 0.427 0.804 0.559
H 0.092 0.136 0.440
H 0.408 0.788 0.291
H 0.758 0.469 0.429
H 0.076 0.122 0.321
H 0.407 0.787 0.260
H 0.426 0.803 0.458
H 0.074 0.121 0.275
H 0.427 0.804 0.490
H 0.760 0.471 0.475
H 0.742 0.455 0.310
H 0.406 0.786 0.191
H 0.744 0.458 0.041
H 0.072 0.119 0.179
H 0.411 0.791 0.071
H 0.744 0.457 0.010
H 0.739 0.453 0.209
H 0.411 0.791 0.025
H 0.740 0.453 0.241
H 0.073 0.120 0.226
H 0.078 0.124 0.060
Cl 0.744 0.456 0.898
Cl 0.078 0.121 0.852
Cl 0.745 0.454 0.647
Cl 0.427 0.804 0.602
Cl 0.091 0.135 0.398
Cl 0.743 0.456 0.352
Cl 0.405 0.786 0.148
Cl 0.078 0.125 0.102
Tb has 10 or 11 H/Cl at 2.13–2.77 Å.
By those neighbours, the Tb polyhedra share edges and faces with one another and form sheets. All the bonds between cations and anions together form sheets.

A calculation below may use another cell or other axes, or relax the structure again.

## Magnetism of Tb2H5Cl, polymorph S4

These runs look for the magnetic ground state. They fix a Hubbard U, try several fillings of the open shells, and go on to compare spin orders where there are any to compare.

Starting structure, polymorph S4, as r²SCAN+rVV10 relaxed it
atoms  volume (Å³ an atom)
64     12.071

Our DFT code, linear response in r²SCAN+U, polymorph S4, in a first state, with U in = Tb 4.0 eV, cell repeated 1×1×1
Crystal: 64 atoms, lattice volume = 772.548 Å³
The response gave no U.

Our DFT code, linear response in r²SCAN+U, polymorph S4, in the lowest state of the search below, with U in = Tb 4.0 eV, cell repeated 1×1×1
Crystal: 64 atoms, lattice volume = 772.548 Å³
Tb (atom 48 and its equivalents): n₀ = 8.0114, χ₀ = -0.0190 eV⁻¹, χ = -0.0190 eV⁻¹, U = -0.044 eV
Tb (atom 49 and its equivalents): n₀ = 8.0114, χ₀ = -0.0190 eV⁻¹, χ = -0.0190 eV⁻¹, U = -0.045 eV
Tb (atom 50 and its equivalents): n₀ = 8.0148, χ₀ = -0.0226 eV⁻¹, χ = -0.0224 eV⁻¹, U = 0.314 eV
Tb (atom 51 and its equivalents): n₀ = 8.0148, χ₀ = -0.0226 eV⁻¹, χ = -0.0224 eV⁻¹, U = 0.315 eV
Tb (atom 52 and its equivalents): n₀ = 8.0115, χ₀ = -0.0190 eV⁻¹, χ = -0.0190 eV⁻¹, U = -0.044 eV
Tb (atom 53 and its equivalents): n₀ = 8.0115, χ₀ = -0.0190 eV⁻¹, χ = -0.0190 eV⁻¹, U = -0.045 eV
Tb (atom 54 and its equivalents): n₀ = 8.0148, χ₀ = -0.0226 eV⁻¹, χ = -0.0224 eV⁻¹, U = 0.314 eV
Tb (atom 55 and its equivalents): n₀ = 8.0149, χ₀ = -0.0226 eV⁻¹, χ = -0.0224 eV⁻¹, U = 0.315 eV
(the other sites' lines are left out, though they count in each element's mean)

Mean energy of the shell's filled levels (eV), polymorph S4, and the U at which r²SCAN+U meets HSE06: U in + (HSE06 − at U in) / (at U in + 1 − at U in)
element  measured from                      HSE06   at U in  at U in + 1  U (eV)
Tb       the mean of the filled H s levels  -2.724  -2.888   -3.445       3.71

U by element, polymorph S4. The U used comes from the state before the last search, as the mean over that element's sites, and the last column is how far it moves when recalculated in that search's lowest state
element  U used (eV)  from                           change (eV)
Tb       4.0          not calculated: a trial value  -0.29

Occupation-matrix control in r²SCAN+U, polymorph S4, Tb with 8 electrons: 9 of 11 starts converged (its two orbital bases give 11 distinct high-spin fillings), and the lowest 9 are listed.

start                                                       above lowest (eV an ion)  gap (eV)  moments (μB)
↑ z3 xz2 yz2 z(x2-y2) xyz x(x2-3y2) y(3x2-y2), ↓ xz2        0.0000                    0.43      Tb |m| 5.87 to 5.89
↑ x3 y3 z3 x(y2-z2) y(z2-x2) z(x2-y2) xyz, ↓ y(z2-x2)       0.0000                    0.43      Tb |m| 5.87 to 5.89
↑ x3 y3 z3 x(y2-z2) y(z2-x2) z(x2-y2) xyz, ↓ x(y2-z2)       0.0000                    0.43      Tb |m| 5.87 to 5.89
↑ x3 y3 z3 x(y2-z2) y(z2-x2) z(x2-y2) xyz, ↓ z3             0.0000                    0.43      Tb |m| 5.87 to 5.89
↑ x3 y3 z3 x(y2-z2) y(z2-x2) z(x2-y2) xyz, ↓ z(x2-y2)       0.0007                    0.44      Tb |m| 5.87 to 5.89
↑ x3 y3 z3 x(y2-z2) y(z2-x2) z(x2-y2) xyz, ↓ xyz            0.0222                    0.43      Tb |m| 5.87 to 5.88
↑ z3 xz2 yz2 z(x2-y2) xyz x(x2-3y2) y(3x2-y2), ↓ yz2        0.3350                    0.00      Tb |m| 2.00 to 5.89
↑ x3 y3 z3 x(y2-z2) y(z2-x2) z(x2-y2) xyz, ↓ y3             0.6744                    0.00      Tb |m| 1.95 to 5.89
↑ z3 xz2 yz2 z(x2-y2) xyz x(x2-3y2) y(3x2-y2), ↓ x(x2-3y2)  0.6933                    0.00      Tb |m| 0.00 to 5.89

The routes to the ground state at that U, polymorph S4. Each is named for its start, which the run is free to leave. The fillings tried have the nominal charge's count of electrons, or one within an electron of it. Where none of them beat the state that the search began with, an element's lowest filling is that state's
route                          E (eV)         gap (eV)  moments (μB)
lowest of all                  -168678.98843  0.435     Tb |m| 5.87 to 5.89
each element's lowest filling  -168678.98843  0.435     Tb |m| 5.87 to 5.89
Our code's search              not converged            none
U-ramping                      not converged            none

Unlike fillings after relaxation of the cell and atoms in r²SCAN+U+D4, polymorph S4. The spin orders are calculated on filling 1
state      atoms  volume (Å³ an atom)  space group  E (eV)         gap (eV)  moments (μB)
filling 1  64     12.115               C2           -168683.90608  0.344     Tb |m| 5.87 to 5.89
filling 2  64     12.112               C2/m         -168681.04664  0.325     Tb |m| 0.00 to 5.89
filling 3  64     12.075               C2/m         -168647.42096  0.347     Tb |m| 0.00 to 5.89

The same in HSE06+D4, polymorph S4
state      E (eV)         gap (eV)  moments (μB)
filling 1  -168478.94918  0.763     Tb |m| 5.87 to 5.88
filling 2  -168474.43996  0.728     Tb |m| 0.00 to 5.88
filling 3  -168460.98677  0.879     Tb |m| 0.00 to 5.88

The primitive cell to which the supercells and wavevectors below refer, and its spins, polymorph S4
a =  -1.8460  -3.1958  -0.0002  (Å; length 3.691)
b =  -1.8447   3.1950   0.0008  (Å; length 3.689)
c =  -0.0359  -0.0140 -65.7459  (Å; length 65.746)
element  fractional position   moment (μB)
Tb       0.9227 0.8751 0.9256  +5.88
Tb       0.2510 0.5426 0.8244  +5.88
Tb       0.9192 0.8765 0.7748  +5.87
Tb       0.2559 0.5424 0.9751  +5.87
Tb       0.9191 0.8756 0.6752  +5.88
Tb       0.9107 0.8691 0.5744  +5.88
Tb       0.5773 0.2029 0.5249  +5.87
Tb       0.2512 0.5420 0.7248  +5.87
Tb       0.5800 0.2033 0.4253  +5.88
Tb       0.5881 0.2106 0.3246  +5.88
Tb       0.2555 0.5438 0.2751  +5.87
Tb       0.9111 0.8690 0.4748  +5.87
Tb       0.2569 0.5446 0.1755  +5.89
Tb       0.2542 0.5412 0.0748  +5.88
Tb       0.9224 0.8752 0.0252  +5.87
Tb       0.5901 0.2122 0.2250  +5.87

The order that is called the lowest from here on, polymorph S4
ddddudduuduuddduuuuuduuddduduuud in 101/011/002
By total energy a primitive cell, a run in another supercell lies below it, because the two supercells' parallel starts differ by more than its lead over that run. That can come from their k-meshes, or from a parallel start trapped in a higher state, which would flatter its supercell's orders, so this order may not be the lowest.

Orders of polymorph S4 that are left out of that ranking and of the fit
supercell    spins                             above parallel (meV a primitive cell)  why
101/010/002  ddududddddududduuududuuudududuud  -70.258                                It lies far off the others' fit, as when an f shell's orbitals turn.
101/010/002  duuduuduudduddduudduddudududuuud  -71.430                                It lies far off the others' fit, as when an f shell's orbitals turn.
110/020/001  uuudduududddududddduudduduuududu  -75.392                                It lies far off the others' fit, as when an f shell's orbitals turn.

Our DFT code, HSE06, polymorph S4, the lowest order, run in supercell 101/011/002
Crystal: 128 atoms, lattice volume = 1550.730 Å³
Magnetization: 0.0000 μB (400.0000 up, 400.0000 down)
Absolute magnetization: 194.6145 μB (∫|ρ↑−ρ↓|, with the PAW one-centre terms)
E sigma→0 (E₀):  -336935.329339 eV

Our DFT code, HSE06, polymorph S4, a rival (ududuudddudududu in 100/010/001), run in supercell 101/011/002
Crystal: 128 atoms, lattice volume = 1550.730 Å³
Magnetization: 0.0000 μB (400.0000 up, 400.0000 down)
Absolute magnetization: 194.4553 μB (∫|ρ↑−ρ↓|, with the PAW one-centre terms)
E sigma→0 (E₀):  -336935.280579 eV

The lowest order after its own relaxation in r²SCAN+U+D4, polymorph S4. A supercell has its own k-mesh, so this energy doesn't compare with the primitive cell's
state         atoms  volume (Å³ an atom)  space group  E (eV)         gap (eV)  moments (μB)
lowest order  128    12.115               C2           -337367.89652  0.513     Tb |m| 5.87 to 5.89

Our DFT code, high-frequency dielectric response in HSE06, polymorph S4
The run gave no tensor, so it sets no share of exact exchange, and the final method is HSE06+D4.

On the structure relaxed in HSE06+D4, polymorph S4 (128 atoms, C2/m, 11.901 Å³ an atom). The gaps are between the points of a coarse k-mesh, and so are upper limits
method and order          E (eV)         gap (eV)  net moment (μB)  moments (μB)
HSE06+D4, lowest order    -336957.45196  0.701     0.0              Tb |m| 5.86 to 5.87
HSE06+D4, parallel spins  -336957.34341  0.252     108.0            Tb |m| 5.86 to 5.87
runs in which some moments turned over or changed size, to under a third, and which so ended in another state than they started in: the second row

The lowest order's own cell after that relaxation, and its moments over 0.3 μB, polymorph S4
a =   3.6730  -0.0000  -0.0006  (Å; length 3.673)
b =   0.0001  -6.3684  -0.0047  (Å; length 6.368)
c =   1.8021   3.1319 -65.1202  (Å; length 65.220)
element  fractional position   moment (μB)
Tb       0.1391 0.9864 0.9254  -5.88
Tb       0.6913 0.7666 0.8246  -5.88
Tb       0.2155 0.9087 0.7749  -5.87
Tb       0.6150 0.8443 0.9751  -5.87
Tb       0.2657 0.8596 0.6751  +5.88
Tb       0.3205 0.8083 0.5746  -5.88
Tb       0.8460 0.9504 0.5250  -5.87
Tb       0.7412 0.7171 0.7247  +5.87
Tb       0.8952 0.9020 0.4252  +5.88
Tb       0.9394 0.8501 0.3247  -5.87
Tb       0.9641 0.4927 0.2751  +5.87
Tb       0.3716 0.7598 0.4748  +5.87
Tb       0.0125 0.4444 0.1753  -5.87
Tb       0.0650 0.3933 0.0748  -5.87
Tb       0.5888 0.5360 0.0252  -5.87
Tb       0.9871 0.8014 0.2250  +5.87
Tb       0.6390 0.4864 0.9254  +5.88
Tb       0.1913 0.2666 0.8246  +5.88
Tb       0.7156 0.4087 0.7749  +5.87
Tb       0.1140 0.3442 0.9751  +5.87
Tb       0.7666 0.3598 0.6751  -5.88
Tb       0.8214 0.3081 0.5746  +5.88
Tb       0.3460 0.4505 0.5250  +5.87
Tb       0.2422 0.2170 0.7248  -5.87
Tb       0.3952 0.4020 0.4252  -5.88
Tb       0.4394 0.3501 0.3247  -5.87
Tb       0.4628 0.9927 0.2751  +5.86
Tb       0.8716 0.2598 0.4748  -5.87
Tb       0.5125 0.9444 0.1753  +5.87
Tb       0.5642 0.8935 0.0748  +5.88
Tb       0.0889 0.0359 0.0252  +5.87
Tb       0.4872 0.3014 0.2249  -5.87

### Limits

An order is the lowest only among the collinear ones that were tried, and on the one state of the open shells that they started from. Any temperature is for classical spins with fitted couplings. For an open f shell that isn't half filled, those leave out the shell's large anisotropy, and the temperature is no prediction.

## Charges and bonding of Tb2H5Cl in polymorph S4

It is one ordered structure, in space group P1.

Bader's analysis divides space at the surfaces across which the electron density has no gradient, so that each nucleus has a basin. The basins were found in the density of all electrons, rebuilt from the projector-augmented waves, with the weights of Yu and Trinkle in critic2. The smooth valence density was then added up in them, since a grid can't resolve the cusps at the nuclei.

The cell has 64 atoms, and these vectors in Å, which fix the axes x, y and z and all fractional coordinates: a₁ = (3.6933, -0.0001, -0.0003); a₂ = (1.8466, 3.1983, -0.0005); a₃ = (0.0397, -0.0030, 65.4017). The 4f electrons of Tb are kept in the core, so their levels, moments and transitions are left out. The density is that of r²SCAN+rVV10 in VASP at 600 eV, on a 7×7×1 mesh of k-points, and is tabulated on a grid of 54×54×960 points.

```
       N       E                     dE             d eps       ncg     rms          rms(c)
DAV:   1     0.109718066332E+04    0.10972E+04   -0.11543E+05  8900   0.141E+03
DAV:   2    -0.586713486484E+03   -0.16839E+04   -0.15869E+04  8956   0.406E+02
DAV:   3    -0.786828914489E+03   -0.20012E+03   -0.19204E+03 11624   0.956E+01
DAV:   4    -0.795469928561E+03   -0.86410E+01   -0.85837E+01 11152   0.184E+01
DAV:   5    -0.795699743390E+03   -0.22981E+00   -0.22966E+00 12464   0.345E+00
DAV:   6    -0.795707292971E+03   -0.75496E-02   -0.75481E-02 12304   0.585E-01    0.123E+02
DAV:   7    -0.758777469611E+03    0.36930E+02   -0.71382E+00  9818   0.826E+00    0.111E+02
DAV:   8    -0.748477047182E+03    0.10300E+02   -0.15514E+01 10816   0.103E+01    0.542E+01
DAV:   9    -0.749352970397E+03   -0.87592E+00   -0.23571E+01 11264   0.103E+01    0.177E+01
DAV:  10    -0.750111179701E+03   -0.75821E+00   -0.51384E+00 11022   0.447E+00    0.194E+01
DAV:  11    -0.750442670702E+03   -0.33149E+00   -0.18358E-01 10760   0.949E-01    0.230E+01
DAV:  12    -0.748312403762E+03    0.21303E+01   -0.49648E+00  9934   0.534E+00    0.933E+00
DAV:  13    -0.748282658553E+03    0.29745E-01   -0.20815E+00 11416   0.283E+00    0.682E+00
DAV:  14    -0.748251524628E+03    0.31134E-01   -0.10040E-01 11128   0.706E-01    0.664E+00
DAV:  15    -0.748247607101E+03    0.39175E-02   -0.41460E-03 11184   0.136E-01    0.634E+00
DAV:  16    -0.748079512248E+03    0.16809E+00   -0.13831E-01 11076   0.113E+00    0.453E+00
DAV:  17    -0.748058877218E+03    0.20635E-01   -0.12532E-01 11182   0.729E-01    0.379E+00
DAV:  18    -0.748056979790E+03    0.18974E-02   -0.13303E-02 10302   0.246E-01    0.366E+00
DAV:  19    -0.748048189536E+03    0.87903E-02   -0.97109E-04 11526   0.998E-02    0.348E+00
DAV:  20    -0.748023220312E+03    0.24969E-01   -0.21001E-02 10856   0.327E-01    0.282E+00
DAV:  21    -0.748023027044E+03    0.19327E-03   -0.34849E-03 10742   0.130E-01    0.278E+00
DAV:  22    -0.748025700651E+03   -0.26736E-02   -0.31363E-04  9952   0.354E-02    0.285E+00
DAV:  23    -0.747998876963E+03    0.26824E-01   -0.41886E-02 10328   0.316E-01    0.148E+00
DAV:  24    -0.747995665081E+03    0.32119E-02   -0.40441E-03 11222   0.160E-01    0.109E+00
DAV:  25    -0.747994998817E+03    0.66626E-03   -0.87292E-04 10960   0.577E-02    0.989E-01
DAV:  26    -0.747994940988E+03    0.57829E-04   -0.19068E-05  7108   0.123E-02    0.985E-01
DAV:  27    -0.747994788233E+03    0.15275E-03   -0.97276E-06  5816   0.862E-03    0.983E-01
DAV:  28    -0.747992494745E+03    0.22935E-02   -0.15076E-03 10806   0.102E-01    0.679E-01
DAV:  29    -0.747990989397E+03    0.15053E-02   -0.11542E-03 11928   0.188E-01    0.431E-01
DAV:  30    -0.747990738939E+03    0.25046E-03   -0.21643E-03 11160   0.141E-01    0.276E-01
DAV:  31    -0.747990952474E+03   -0.21353E-03   -0.10550E-03 10040   0.663E-02    0.332E-01
DAV:  32    -0.747990879000E+03    0.73474E-04   -0.24029E-05  7348   0.173E-02    0.313E-01
DAV:  33    -0.747990535029E+03    0.34397E-03   -0.25552E-04 11032   0.754E-02    0.212E-01
DAV:  34    -0.747990514568E+03    0.20461E-04   -0.51413E-04  9878   0.397E-02    0.192E-01
DAV:  35    -0.747990524001E+03   -0.94333E-05   -0.42358E-05  6528   0.164E-02
   1 F= -.74799052E+03 E0= -.74799052E+03  d E =-.395109E-15
```

This is critic2's table, with the atoms in order of atomic number. Volumes are in bohr³, each of 0.14818 Å³. The last column has the valence electrons in each basin, and the columns cp, ncp and mult, which label the sites, aren't used. Nor are Pop and Lap, the sums of the whole density and its Laplacian, which the cusps spoil.

```
* Integrated atomic properties
# Integrable properties 1 to 4
# Id   cp   ncp   Name  Z   mult     Volume            Pop             Lap          electrons
  1    1    1      H    1   --   5.04873964E+01  1.62006328E+00 -1.89592204E-02  1.60479888E+00
  2    2    2      H    1   --   5.19285648E+01  1.61379527E+00 -6.74910676E-02  1.59837417E+00
  3    3    3      H    1   --   4.95584916E+01  1.61002873E+00  1.39095185E+00  1.59241722E+00
  4    4    4      H    1   --   4.95624169E+01  1.60996224E+00  2.06613409E+00  1.59234123E+00
  5    5    5      H    1   --   5.27681790E+01  1.61894462E+00  4.95035832E-01  1.60389712E+00
  6    6    6      H    1   --   5.19136222E+01  1.61381055E+00 -6.32794351E-01  1.59842312E+00
  7    7    7      H    1   --   5.21417995E+01  1.62681824E+00 -1.86184295E+00  1.60822711E+00
  8    8    8      H    1   --   5.27570468E+01  1.61874255E+00 -1.45840315E+00  1.60372027E+00
  9    9    9      H    1   --   5.21404701E+01  1.62682392E+00  2.53173768E+00  1.60827203E+00
  10   10   10     H    1   --   5.05029812E+01  1.62016637E+00 -3.41265616E-01  1.60488431E+00
  11   11   11     H    1   --   5.04748595E+01  1.62064935E+00 -3.27396713E-01  1.60542851E+00
  12   12   12     H    1   --   5.18706689E+01  1.61367963E+00 -3.00826264E-01  1.59817800E+00
  13   13   13     H    1   --   4.95432621E+01  1.60991698E+00  3.29480378E-01  1.59236643E+00
  14   14   14     H    1   --   4.95442885E+01  1.60992128E+00  2.72026632E+00  1.59224179E+00
  15   15   15     H    1   --   5.27147563E+01  1.61893209E+00 -5.76636272E-02  1.60374271E+00
  16   16   16     H    1   --   5.18885026E+01  1.61415949E+00 -7.31172216E-01  1.59878983E+00
  17   17   17     H    1   --   5.21249492E+01  1.62678457E+00 -7.10963661E-01  1.60812351E+00
  18   18   18     H    1   --   5.27231099E+01  1.61812062E+00 -2.18249866E-01  1.60306565E+00
  19   19   19     H    1   --   5.21259631E+01  1.62674745E+00  1.59294968E+00  1.60822197E+00
  20   20   20     H    1   --   5.04558836E+01  1.62008648E+00 -4.28382846E-01  1.60471254E+00
  21   21   21     H    1   --   5.04359654E+01  1.62075474E+00 -6.01123456E-01  1.60537778E+00
  22   22   22     H    1   --   5.18492434E+01  1.61455509E+00 -6.50131783E-01  1.59910661E+00
  23   23   23     H    1   --   4.95226233E+01  1.60981497E+00  2.32108583E+00  1.59215679E+00
  24   24   24     H    1   --   4.95166669E+01  1.60977814E+00  2.59604786E+00  1.59215984E+00
  25   25   25     H    1   --   5.26589964E+01  1.61795045E+00 -4.07437086E-01  1.60277545E+00
  26   26   26     H    1   --   5.18454826E+01  1.61421919E+00 -7.04338719E-01  1.59873537E+00
  27   27   27     H    1   --   5.21032188E+01  1.62669653E+00 -3.36156905E-02  1.60810622E+00
  28   28   28     H    1   --   5.26699920E+01  1.61810561E+00 -7.01884526E-02  1.60290753E+00
  29   29   29     H    1   --   5.21022813E+01  1.62669052E+00  4.32688249E-01  1.60805208E+00
  30   30   30     H    1   --   5.04089260E+01  1.62041905E+00 -3.30622867E-01  1.60508426E+00
  31   31   31     H    1   --   5.04357531E+01  1.61999789E+00 -2.83553847E-01  1.60461526E+00
  32   32   32     H    1   --   5.19136091E+01  1.61446941E+00 -3.54087077E-01  1.59912865E+00
  33   33   33     H    1   --   4.95401767E+01  1.60989795E+00  2.85158597E+00  1.59221411E+00
  34   34   34     H    1   --   4.95439224E+01  1.60982900E+00  2.12727915E+00  1.59231161E+00
  35   35   35     H    1   --   5.27123016E+01  1.61801344E+00  2.37525997E-01  1.60298394E+00
  36   36   36     H    1   --   5.18565789E+01  1.61371126E+00 -3.75984464E-01  1.59820732E+00
  37   37   37     H    1   --   5.21280876E+01  1.62674547E+00 -1.48128149E+00  1.60823482E+00
  38   38   38     H    1   --   5.26943030E+01  1.61856762E+00 -4.61554523E-01  1.60339440E+00
  39   39   39     H    1   --   5.21211068E+01  1.62677957E+00 -4.60917218E-01  1.60813732E+00
  40   40   40     H    1   --   5.04813433E+01  1.62062721E+00 -4.10323941E-01  1.60544332E+00
  41   41   41     Cl   17  --   1.92430917E+02  1.75110490E+01 -2.07589997E-01  7.67995731E+00
  42   42   42     Cl   17  --   1.92416662E+02  1.73755825E+01 -3.27889280E-01  7.67931009E+00
  43   43   43     Cl   17  --   1.90894159E+02  1.72177907E+01 -1.60951340E-01  7.68038846E+00
  44   44   44     Cl   17  --   1.90839240E+02  1.74880845E+01 -1.36078673E-01  7.67828373E+00
  45   45   45     Cl   17  --   1.89796257E+02  1.74365147E+01 -3.65611253E-02  7.67901714E+00
  46   46   46     Cl   17  --   1.89811725E+02  1.75194814E+01  1.65384721E-02  7.67961236E+00
  47   47   47     Cl   17  --   1.90838198E+02  1.75211855E+01 -7.86649012E-02  7.67825115E+00
  48   48   48     Cl   17  --   1.90904901E+02  1.73862913E+01 -1.56002220E-01  7.68042420E+00
  49   49   49     Tb   65  --   1.00424716E+02  6.12598131E+01 -9.99829510E-01  7.14028757E+00
  50   50   50     Tb   65  --   1.00432645E+02  6.03825235E+01 -1.73943795E+00  7.14039062E+00
  51   51   51     Tb   65  --   1.03623651E+02  6.16934315E+01  1.45415134E+00  7.17303567E+00
  52   52   52     Tb   65  --   1.03626327E+02  6.19443242E+01 -9.61457698E-01  7.17336033E+00
  53   53   53     Tb   65  --   1.00397607E+02  5.93340481E+01  4.72030839E-02  7.14049974E+00
  54   54   54     Tb   65  --   1.00425660E+02  6.08557327E+01 -2.27859931E+00  7.14074517E+00
  55   55   55     Tb   65  --   1.03593630E+02  6.20937053E+01  9.38318086E-01  7.17333919E+00
  56   56   56     Tb   65  --   1.03531760E+02  5.95578830E+01 -4.09487246E-01  7.17187410E+00
  57   57   57     Tb   65  --   1.00360640E+02  6.03932022E+01 -1.27645772E+00  7.14045088E+00
  58   58   58     Tb   65  --   1.00339331E+02  6.11047365E+01 -1.16571660E+00  7.14019799E+00
  59   59   59     Tb   65  --   1.03521415E+02  5.94408487E+01  4.29736285E-01  7.17270479E+00
  60   60   60     Tb   65  --   1.03494353E+02  5.95365993E+01  3.04914178E-01  7.17189911E+00
  61   61   61     Tb   65  --   1.00417593E+02  6.13722701E+01 -2.14188443E+00  7.14080232E+00
  62   62   62     Tb   65  --   1.00385813E+02  6.03442214E+01 -9.40011040E-01  7.14012672E+00
  63   63   63     Tb   65  --   1.03541202E+02  5.92342662E+01  1.21600085E+00  7.17209805E+00
  64   64   64     Tb   65  --   1.03596597E+02  6.20845411E+01  6.97559980E-01  7.17358496E+00
------------------------------------------------------------------------------------------------
  Sum                            5.21341279E+03  1.17480390E+03 -5.78936898E-12  2.40000001E+02
```

critic2 took 7.8 s, reading the grids included, with 16 threads (AMD EPYC).

The basins hold 240.000 of the cell's 240 valence electrons, and fill 772.55 of its 772.55 Å³. An atom's charge is the valence count that the calculation gives it, less the electrons N in its basin. Its radius is that of a sphere of the basin's volume.

| Site | Atoms | Fractional position | Valence | N | Charge (e) | Volume (Å³) | Radius (Å) |
| --- | --- | --- | --- | --- | --- | --- | --- |
| Tb1 | 1 | 0.123 0.955 0.075 | 9 | 7.140 | +1.860 | 14.88 | 1.53 |
| Tb2 | 1 | 0.454 0.290 0.175 | 9 | 7.140 | +1.860 | 14.88 | 1.53 |
| Tb3 | 1 | 0.120 0.957 0.225 | 9 | 7.173 | +1.827 | 15.36 | 1.54 |
| Tb4 | 1 | 0.457 0.288 0.025 | 9 | 7.173 | +1.827 | 15.36 | 1.54 |
| Tb5 | 1 | 0.121 0.958 0.325 | 9 | 7.141 | +1.859 | 14.88 | 1.53 |
| Tb6 | 1 | 0.137 0.957 0.425 | 9 | 7.141 | +1.859 | 14.88 | 1.53 |
| Tb7 | 1 | 0.805 0.623 0.475 | 9 | 7.173 | +1.827 | 15.35 | 1.54 |
| Tb8 | 1 | 0.453 0.291 0.276 | 9 | 7.172 | +1.828 | 15.34 | 1.54 |
| Tb9 | 1 | 0.802 0.623 0.575 | 9 | 7.141 | +1.859 | 14.87 | 1.53 |
| Tb10 | 1 | 0.789 0.620 0.675 | 9 | 7.140 | +1.860 | 14.87 | 1.53 |
| Tb11 | 1 | 0.454 0.287 0.725 | 9 | 7.173 | +1.827 | 15.34 | 1.54 |
| Tb12 | 1 | 0.137 0.956 0.526 | 9 | 7.172 | +1.828 | 15.34 | 1.54 |
| Tb13 | 1 | 0.452 0.286 0.825 | 9 | 7.141 | +1.859 | 14.88 | 1.53 |
| Tb14 | 1 | 0.458 0.286 0.925 | 9 | 7.140 | +1.860 | 14.88 | 1.53 |
| Tb15 | 1 | 0.124 0.954 0.975 | 9 | 7.172 | +1.828 | 15.34 | 1.54 |
| Tb16 | 1 | 0.786 0.620 0.775 | 9 | 7.174 | +1.826 | 15.35 | 1.54 |
| H1 | 1 | 0.456 0.288 0.059 | 1 | 1.605 | -0.605 | 7.48 | 1.21 |
| H2 | 1 | 0.454 0.290 0.209 | 1 | 1.598 | -0.598 | 7.70 | 1.22 |
| H3 | 1 | 0.789 0.621 0.071 | 1 | 1.592 | -0.592 | 7.34 | 1.21 |
| H4 | 1 | 0.787 0.623 0.179 | 1 | 1.592 | -0.592 | 7.34 | 1.21 |
| H5 | 1 | 0.453 0.291 0.241 | 1 | 1.604 | -0.604 | 7.82 | 1.23 |
| H6 | 1 | 0.123 0.955 0.041 | 1 | 1.598 | -0.598 | 7.69 | 1.22 |
| H7 | 1 | 0.787 0.624 0.226 | 1 | 1.608 | -0.608 | 7.73 | 1.23 |
| H8 | 1 | 0.123 0.954 0.009 | 1 | 1.604 | -0.604 | 7.82 | 1.23 |
| H9 | 1 | 0.790 0.621 0.024 | 1 | 1.608 | -0.608 | 7.73 | 1.23 |
| H10 | 1 | 0.120 0.957 0.191 | 1 | 1.605 | -0.605 | 7.48 | 1.21 |
| H11 | 1 | 0.454 0.291 0.310 | 1 | 1.605 | -0.605 | 7.48 | 1.21 |
| H12 | 1 | 0.138 0.956 0.459 | 1 | 1.598 | -0.598 | 7.69 | 1.22 |
| H13 | 1 | 0.787 0.624 0.321 | 1 | 1.592 | -0.592 | 7.34 | 1.21 |
| H14 | 1 | 0.470 0.290 0.429 | 1 | 1.592 | -0.592 | 7.34 | 1.21 |
| H15 | 1 | 0.138 0.956 0.491 | 1 | 1.604 | -0.604 | 7.81 | 1.23 |
| H16 | 1 | 0.120 0.958 0.292 | 1 | 1.599 | -0.599 | 7.69 | 1.22 |
| H17 | 1 | 0.471 0.289 0.476 | 1 | 1.608 | -0.608 | 7.72 | 1.23 |
| H18 | 1 | 0.120 0.957 0.260 | 1 | 1.603 | -0.603 | 7.81 | 1.23 |
| H19 | 1 | 0.787 0.624 0.275 | 1 | 1.608 | -0.608 | 7.72 | 1.23 |
| H20 | 1 | 0.804 0.623 0.441 | 1 | 1.605 | -0.605 | 7.48 | 1.21 |
| H21 | 1 | 0.136 0.956 0.560 | 1 | 1.605 | -0.605 | 7.47 | 1.21 |
| H22 | 1 | 0.788 0.620 0.709 | 1 | 1.599 | -0.599 | 7.68 | 1.22 |
| H23 | 1 | 0.469 0.289 0.571 | 1 | 1.592 | -0.592 | 7.34 | 1.21 |
| H24 | 1 | 0.122 0.953 0.679 | 1 | 1.592 | -0.592 | 7.34 | 1.21 |
| H25 | 1 | 0.787 0.620 0.740 | 1 | 1.603 | -0.603 | 7.80 | 1.23 |
| H26 | 1 | 0.803 0.623 0.542 | 1 | 1.599 | -0.599 | 7.68 | 1.22 |
| H27 | 1 | 0.121 0.953 0.725 | 1 | 1.608 | -0.608 | 7.72 | 1.23 |
| H28 | 1 | 0.804 0.623 0.510 | 1 | 1.603 | -0.603 | 7.80 | 1.23 |
| H29 | 1 | 0.471 0.289 0.525 | 1 | 1.608 | -0.608 | 7.72 | 1.23 |
| H30 | 1 | 0.455 0.287 0.690 | 1 | 1.605 | -0.605 | 7.47 | 1.21 |
| H31 | 1 | 0.786 0.620 0.809 | 1 | 1.605 | -0.605 | 7.47 | 1.21 |
| H32 | 1 | 0.458 0.287 0.959 | 1 | 1.599 | -0.599 | 7.69 | 1.22 |
| H33 | 1 | 0.119 0.953 0.821 | 1 | 1.592 | -0.592 | 7.34 | 1.21 |
| H34 | 1 | 0.791 0.620 0.929 | 1 | 1.592 | -0.592 | 7.34 | 1.21 |
| H35 | 1 | 0.457 0.287 0.990 | 1 | 1.603 | -0.603 | 7.81 | 1.23 |
| H36 | 1 | 0.453 0.286 0.791 | 1 | 1.598 | -0.598 | 7.68 | 1.22 |
| H37 | 1 | 0.791 0.620 0.975 | 1 | 1.608 | -0.608 | 7.72 | 1.23 |
| H38 | 1 | 0.453 0.287 0.759 | 1 | 1.603 | -0.603 | 7.81 | 1.23 |
| H39 | 1 | 0.120 0.953 0.774 | 1 | 1.608 | -0.608 | 7.72 | 1.23 |
| H40 | 1 | 0.124 0.953 0.940 | 1 | 1.605 | -0.605 | 7.48 | 1.21 |
| Cl1 | 1 | 0.456 0.288 0.102 | 7 | 7.680 | -0.680 | 28.52 | 1.90 |
| Cl2 | 1 | 0.121 0.957 0.148 | 7 | 7.679 | -0.679 | 28.51 | 1.90 |
| Cl3 | 1 | 0.454 0.291 0.353 | 7 | 7.680 | -0.680 | 28.29 | 1.89 |
| Cl4 | 1 | 0.804 0.623 0.398 | 7 | 7.678 | -0.678 | 28.28 | 1.89 |
| Cl5 | 1 | 0.135 0.956 0.602 | 7 | 7.679 | -0.679 | 28.12 | 1.89 |
| Cl6 | 1 | 0.456 0.287 0.648 | 7 | 7.680 | -0.680 | 28.13 | 1.89 |
| Cl7 | 1 | 0.786 0.620 0.852 | 7 | 7.678 | -0.678 | 28.28 | 1.89 |
| Cl8 | 1 | 0.125 0.953 0.898 | 7 | 7.680 | -0.680 | 28.29 | 1.89 |

For an error bar the charges were found again in r²SCAN with lighter settings: 500 eV, a 3×3×1 mesh, a grid of 48×48×800 points and no rVV10.

```
* Integrated atomic properties
# Integrable properties 1 to 4
# Id   cp   ncp   Name  Z   mult     Volume            Pop             Lap          electrons
  1    1    1      H    1   --   5.06025049E+01  1.63098057E+00  1.99324765E+00  1.61517516E+00
  2    2    2      H    1   --   5.18694542E+01  1.61951238E+00  1.55001507E+00  1.60359903E+00
  3    3    3      H    1   --   4.98164145E+01  1.61542213E+00  1.59111255E+00  1.59743594E+00
  4    4    4      H    1   --   4.98206150E+01  1.61544068E+00 -5.31522630E+00  1.59745561E+00
  5    5    5      H    1   --   5.27200305E+01  1.62749490E+00  1.95959900E+00  1.61199976E+00
  6    6    6      H    1   --   5.18753940E+01  1.62001659E+00  2.50614879E+00  1.60409672E+00
  7    7    7      H    1   --   5.25586714E+01  1.63678590E+00 -3.86721691E+00  1.61779640E+00
  8    8    8      H    1   --   5.27306458E+01  1.62777515E+00  2.47388427E+00  1.61228965E+00
  9    9    9      H    1   --   5.25535625E+01  1.63672988E+00 -9.52989060E+00  1.61775040E+00
  10   10   10     H    1   --   5.06283082E+01  1.63140303E+00  2.37427873E+00  1.61560462E+00
  11   11   11     H    1   --   5.05040507E+01  1.63003639E+00  4.82394757E-01  1.61416351E+00
  12   12   12     H    1   --   5.18144673E+01  1.61936630E+00  6.70416700E-01  1.60345567E+00
  13   13   13     H    1   --   4.98118889E+01  1.61552975E+00 -2.06556166E-01  1.59752378E+00
  14   14   14     H    1   --   4.98098304E+01  1.61547162E+00 -1.20669132E+00  1.59750584E+00
  15   15   15     H    1   --   5.26719342E+01  1.62750683E+00  4.91644932E-01  1.61200296E+00
  16   16   16     H    1   --   5.17682983E+01  1.61869268E+00  9.85380394E-01  1.60274636E+00
  17   17   17     H    1   --   5.25383771E+01  1.63673557E+00 -1.99603429E-01  1.61776254E+00
  18   18   18     H    1   --   5.27125236E+01  1.62730337E+00  5.26068970E-01  1.61179818E+00
  19   19   19     H    1   --   5.25367057E+01  1.63667094E+00 -2.41269513E+00  1.61766932E+00
  20   20   20     H    1   --   5.05823086E+01  1.63125294E+00  1.26338076E+00  1.61545578E+00
  21   21   21     H    1   --   5.04575368E+01  1.62983753E+00  1.52071706E-01  1.61398355E+00
  22   22   22     H    1   --   5.17223213E+01  1.61895706E+00  1.42732488E+00  1.60298662E+00
  23   23   23     H    1   --   4.97928911E+01  1.61541521E+00 -1.17067555E+00  1.59743602E+00
  24   24   24     H    1   --   4.97916925E+01  1.61548941E+00 -4.71120045E+00  1.59749063E+00
  25   25   25     H    1   --   5.26793832E+01  1.62759978E+00  8.29532590E-01  1.61211089E+00
  26   26   26     H    1   --   5.17227317E+01  1.61860917E+00  6.87844835E-01  1.60266038E+00
  27   27   27     H    1   --   5.25158093E+01  1.63664603E+00 -3.79085913E-01  1.61767351E+00
  28   28   28     H    1   --   5.26655595E+01  1.62729159E+00  1.21446836E-01  1.61178971E+00
  29   29   29     H    1   --   5.25182640E+01  1.63656858E+00 -1.53951935E-01  1.61758483E+00
  30   30   30     H    1   --   5.04490161E+01  1.62982455E+00  6.11917581E-01  1.61395658E+00
  31   31   31     H    1   --   5.05468110E+01  1.63076149E+00  1.02628906E+00  1.61495463E+00
  32   32   32     H    1   --   5.17843309E+01  1.61888276E+00  1.55797575E+00  1.60292934E+00
  33   33   33     H    1   --   4.98042713E+01  1.61537173E+00  3.75328968E-01  1.59741083E+00
  34   34   34     H    1   --   4.98181068E+01  1.61556239E+00 -4.71083782E+00  1.59755425E+00
  35   35   35     H    1   --   5.27257238E+01  1.62765591E+00  1.81246186E+00  1.61215888E+00
  36   36   36     H    1   --   5.18227530E+01  1.61988822E+00  1.17069369E+00  1.60396987E+00
  37   37   37     H    1   --   5.25332086E+01  1.63665463E+00 -2.26624449E+00  1.61766115E+00
  38   38   38     H    1   --   5.26852373E+01  1.62783298E+00  5.48938172E-01  1.61234203E+00
  39   39   39     H    1   --   5.25289766E+01  1.63658624E+00 -8.03405726E-01  1.61761579E+00
  40   40   40     H    1   --   5.05083838E+01  1.62990959E+00  7.02045076E-01  1.61404557E+00
  41   41   41     Cl   17  --   1.92211636E+02  1.71684133E+01 -4.77274579E-01  7.67942294E+00
  42   42   42     Cl   17  --   1.92217576E+02  1.72125889E+01 -1.20836528E-01  7.67944545E+00
  43   43   43     Cl   17  --   1.90644017E+02  1.93864750E+01 -1.70993098E-01  7.67920632E+00
  44   44   44     Cl   17  --   1.90662583E+02  1.69928382E+01 -1.33832288E-02  7.67915776E+00
  45   45   45     Cl   17  --   1.89590138E+02  1.77041957E+01 -8.33833190E-02  7.67911381E+00
  46   46   46     Cl   17  --   1.89584499E+02  1.80526611E+01 -1.98364325E-01  7.67909357E+00
  47   47   47     Cl   17  --   1.90659490E+02  1.69631107E+01 -1.06861131E-01  7.67914429E+00
  48   48   48     Cl   17  --   1.90658002E+02  1.86579166E+01 -2.63371328E-01  7.67924115E+00
  49   49   49     Tb   65  --   1.00336534E+02  6.56412853E+01 -2.99281042E+00  7.12637714E+00
  50   50   50     Tb   65  --   1.00363331E+02  6.34796097E+01  4.08767123E+00  7.12687973E+00
  51   51   51     Tb   65  --   1.03170136E+02  6.60407592E+01 -9.49801359E-01  7.14739780E+00
  52   52   52     Tb   65  --   1.03161570E+02  6.89805707E+01  3.72109218E+00  7.14759786E+00
  53   53   53     Tb   65  --   1.00389021E+02  6.09620873E+01 -4.81277899E-01  7.12802593E+00
  54   54   54     Tb   65  --   1.00357763E+02  6.02515980E+01  6.53165062E-01  7.12723995E+00
  55   55   55     Tb   65  --   1.03132603E+02  6.21573907E+01 -1.79986543E+00  7.14765926E+00
  56   56   56     Tb   65  --   1.03208495E+02  5.91424734E+01  1.56809908E+00  7.14868684E+00
  57   57   57     Tb   65  --   1.00358722E+02  5.93368883E+01  7.39707119E-01  7.12822642E+00
  58   58   58     Tb   65  --   1.00339066E+02  6.32517465E+01  3.40793090E+00  7.12788671E+00
  59   59   59     Tb   65  --   1.03148810E+02  5.91363250E+01 -8.13971231E-01  7.14860388E+00
  60   60   60     Tb   65  --   1.03178256E+02  5.76200341E+01 -6.72587759E-02  7.14896474E+00
  61   61   61     Tb   65  --   1.00329612E+02  6.12919025E+01 -1.25947019E+00  7.12681024E+00
  62   62   62     Tb   65  --   1.00385131E+02  6.26187305E+01  3.45683297E+00  7.12777968E+00
  63   63   63     Tb   65  --   1.03196039E+02  6.00505492E+01  2.37495462E-01  7.14848391E+00
  64   64   64     Tb   65  --   1.03130767E+02  6.24458541E+01 -1.03123299E+00  7.14795245E+00
------------------------------------------------------------------------------------------------
  Sum                            5.21341279E+03  1.19958148E+03 -1.14719345E-11  2.40000000E+02
```

critic2 took 5.6 s, reading the grids included, with 16 threads (AMD EPYC).

Then they were found with those settings in the hybrid HSE06.

```
       N       E                     dE             d eps       ncg     rms          rms(c)
DAV:   1    -0.320284222754E+03   -0.32028E+03   -0.74316E+00  1600   0.902E+00    0.316E+00
DAV:   2    -0.320321541493E+03   -0.37319E-01   -0.14394E-01  1824   0.988E-01    0.293E+00
DAV:   3    -0.320309115612E+03    0.12426E-01   -0.47248E-03  1728   0.183E-01    0.226E+00
DAV:   4    -0.320302145425E+03    0.69702E-02   -0.44056E-03  1568   0.150E-01    0.169E+00
DAV:   5    -0.320298940632E+03    0.32048E-02   -0.27951E-03  1552   0.121E-01    0.126E+00
DAV:   6    -0.320297436349E+03    0.15043E-02   -0.11259E-03  1216   0.837E-02    0.941E-01
DAV:   7    -0.320296703861E+03    0.73249E-03   -0.67826E-04  1056   0.692E-02    0.704E-01
DAV:   8    -0.320296348304E+03    0.35556E-03   -0.35263E-04  1040   0.518E-02    0.525E-01
DAV:   9    -0.320296174926E+03    0.17338E-03   -0.22151E-04   976   0.415E-02    0.395E-01
DAV:  10    -0.320296092259E+03    0.82667E-04   -0.12409E-04   960   0.312E-02    0.294E-01
DAV:  11    -0.320296053176E+03    0.39083E-04   -0.72123E-05   960   0.241E-02    0.222E-01
DAV:  12    -0.320296035200E+03    0.17977E-04   -0.39131E-05   832   0.176E-02    0.166E-01
DAV:  13    -0.320296027124E+03    0.80753E-05   -0.21448E-05   832   0.132E-02    0.125E-01
DAV:  14    -0.320296023716E+03    0.34084E-05   -0.11417E-05   848   0.966E-03
   1 F= -.32029602E+03 E0= -.32029602E+03  d E =-.438037E-16
```

```
* Integrated atomic properties
# Integrable properties 1 to 4
# Id   cp   ncp   Name  Z   mult     Volume            Pop             Lap          electrons
  1    1    1      H    1   --   5.03776278E+01  1.62127825E+00  1.66891060E+00  1.60570656E+00
  2    2    2      H    1   --   5.16164691E+01  1.60952551E+00  1.32291703E+00  1.59386549E+00
  3    3    3      H    1   --   4.96022595E+01  1.60684504E+00  2.07872626E+00  1.58909069E+00
  4    4    4      H    1   --   4.96072397E+01  1.60685646E+00 -5.01148767E+00  1.58911088E+00
  5    5    5      H    1   --   5.25008218E+01  1.61837318E+00  1.96275857E+00  1.60311957E+00
  6    6    6      H    1   --   5.16205363E+01  1.60997864E+00  2.23092117E+00  1.59430503E+00
  7    7    7      H    1   --   5.22806773E+01  1.62837343E+00 -3.39479043E+00  1.60966080E+00
  8    8    8      H    1   --   5.25127000E+01  1.61867445E+00  2.46353918E+00  1.60342755E+00
  9    9    9      H    1   --   5.22761907E+01  1.62832579E+00 -9.76599581E+00  1.60961652E+00
  10   10   10     H    1   --   5.04063135E+01  1.62170604E+00  2.09135823E+00  1.60615174E+00
  11   11   11     H    1   --   5.02951599E+01  1.62071359E+00  4.32806653E-01  1.60504225E+00
  12   12   12     H    1   --   5.15615395E+01  1.60938851E+00  5.84414190E-01  1.59369626E+00
  13   13   13     H    1   --   4.95896794E+01  1.60689766E+00  1.42812620E-01  1.58907810E+00
  14   14   14     H    1   --   4.95960913E+01  1.60690090E+00 -1.22012960E+00  1.58912825E+00
  15   15   15     H    1   --   5.24523683E+01  1.61839054E+00  5.13668739E-01  1.60311925E+00
  16   16   16     H    1   --   5.15285610E+01  1.60897901E+00  1.03648643E+00  1.59324909E+00
  17   17   17     H    1   --   5.22600005E+01  1.62836191E+00 -1.43122330E-01  1.60964260E+00
  18   18   18     H    1   --   5.24833709E+01  1.61804558E+00  3.70107433E-01  1.60277428E+00
  19   19   19     H    1   --   5.22721556E+01  1.62837313E+00 -2.51175466E+00  1.60962668E+00
  20   20   20     H    1   --   5.03578065E+01  1.62154636E+00  1.13142440E+00  1.60595193E+00
  21   21   21     H    1   --   5.02482499E+01  1.62048947E+00  1.40893495E-01  1.60483963E+00
  22   22   22     H    1   --   5.14859127E+01  1.60927494E+00  1.53760776E+00  1.59353835E+00
  23   23   23     H    1   --   4.95703161E+01  1.60677420E+00 -1.17828355E+00  1.58899350E+00
  24   24   24     H    1   --   4.95696210E+01  1.60683044E+00 -4.66343542E+00  1.58903906E+00
  25   25   25     H    1   --   5.24454240E+01  1.61823322E+00  7.22971876E-01  1.60296965E+00
  26   26   26     H    1   --   5.14842917E+01  1.60890615E+00  7.48379089E-01  1.59318070E+00
  27   27   27     H    1   --   5.22511750E+01  1.62836849E+00 -2.86642776E-01  1.60965311E+00
  28   28   28     H    1   --   5.24363207E+01  1.61802144E+00  1.98378773E-02  1.60274545E+00
  29   29   29     H    1   --   5.22557629E+01  1.62832374E+00 -2.01159329E-01  1.60959379E+00
  30   30   30     H    1   --   5.02372729E+01  1.62042564E+00  5.35185682E-01  1.60476856E+00
  31   31   31     H    1   --   5.03218929E+01  1.62107274E+00  9.04990065E-01  1.60546959E+00
  32   32   32     H    1   --   5.15464868E+01  1.60919257E+00  1.64615365E+00  1.59345942E+00
  33   33   33     H    1   --   4.95902522E+01  1.60682382E+00  4.01930990E-01  1.58905853E+00
  34   34   34     H    1   --   4.95955509E+01  1.60692686E+00 -4.55888846E+00  1.58910996E+00
  35   35   35     H    1   --   5.24926076E+01  1.61831510E+00  1.59589099E+00  1.60305099E+00
  36   36   36     H    1   --   5.15685792E+01  1.60985313E+00  1.06421126E+00  1.59416000E+00
  37   37   37     H    1   --   5.22689809E+01  1.62835429E+00 -2.03056756E+00  1.60961837E+00
  38   38   38     H    1   --   5.24674254E+01  1.61874663E+00  5.75263042E-01  1.60348895E+00
  39   39   39     H    1   --   5.22531280E+01  1.62824322E+00 -1.04748459E+00  1.60952810E+00
  40   40   40     H    1   --   5.02979286E+01  1.62056099E+00  6.04880122E-01  1.60489969E+00
  41   41   41     Cl   17  --   1.92113315E+02  1.71670526E+01 -4.48779445E-01  7.67858142E+00
  42   42   42     Cl   17  --   1.92119890E+02  1.72112425E+01 -9.79845367E-02  7.67861139E+00
  43   43   43     Cl   17  --   1.90544455E+02  1.93852038E+01 -1.71518728E-01  7.67822956E+00
  44   44   44     Cl   17  --   1.90558693E+02  1.69915354E+01 -6.65560013E-03  7.67820902E+00
  45   45   45     Cl   17  --   1.89484811E+02  1.77027818E+01 -9.14078421E-02  7.67810238E+00
  46   46   46     Cl   17  --   1.89483536E+02  1.80512869E+01 -2.09633608E-01  7.67813027E+00
  47   47   47     Cl   17  --   1.90557404E+02  1.69618180E+01 -9.46761095E-02  7.67822051E+00
  48   48   48     Cl   17  --   1.90557209E+02  1.86566120E+01 -2.72509383E-01  7.67826630E+00
  49   49   49     Tb   65  --   1.00911422E+02  6.56613781E+01 -3.22809313E+00  7.14591118E+00
  50   50   50     Tb   65  --   1.00936169E+02  6.34996622E+01  3.98808030E+00  7.14636661E+00
  51   51   51     Tb   65  --   1.03890307E+02  6.60675877E+01 -9.77179226E-01  7.17353628E+00
  52   52   52     Tb   65  --   1.03887536E+02  6.90074638E+01  4.54415477E+00  7.17382271E+00
  53   53   53     Tb   65  --   1.00948582E+02  6.09820397E+01 -8.51040374E-01  7.14725785E+00
  54   54   54     Tb   65  --   1.00930103E+02  6.02717792E+01  7.48393806E-01  7.14672316E+00
  55   55   55     Tb   65  --   1.03854497E+02  6.21843559E+01 -1.62816239E+00  7.17381823E+00
  56   56   56     Tb   65  --   1.03909298E+02  5.91690303E+01  1.68355270E+00  7.17442489E+00
  57   57   57     Tb   65  --   1.00918258E+02  5.93568430E+01  6.90497095E-01  7.14748045E+00
  58   58   58     Tb   65  --   1.00896608E+02  6.32716036E+01  3.29940116E+00  7.14710173E+00
  59   59   59     Tb   65  --   1.03849695E+02  5.91628840E+01 -9.37619172E-01  7.17434969E+00
  60   60   60     Tb   65  --   1.03877364E+02  5.76465395E+01 -2.98472528E-02  7.17465162E+00
  61   61   61     Tb   65  --   1.00903200E+02  6.13121012E+01 -1.18854920E+00  7.14632851E+00
  62   62   62     Tb   65  --   1.00942969E+02  6.26386268E+01  3.27182038E+00  7.14697753E+00
  63   63   63     Tb   65  --   1.03897207E+02  6.00771116E+01  1.37851382E-02  7.17422982E+00
  64   64   64     Tb   65  --   1.03855515E+02  6.24728279E+01 -5.21334557E-01  7.17414002E+00
------------------------------------------------------------------------------------------------
  Sum                            5.21341279E+03  1.19958064E+03 -3.02402547E-12  2.40000000E+02
```

The error bar is the root of the sum of the squares of the two changes in each element's mean. It covers the settings and the choice between these two functionals, and not the choice of how to divide space.

| Element | First run (e) | Lighter settings (e) | HSE06 (e) | ± |
| --- | --- | --- | --- | --- |
| Tb | +1.843 | +1.862 | +1.840 | 0.029 |
| H | -0.601 | -0.609 | -0.600 | 0.012 |
| Cl | -0.679 | -0.679 | -0.678 | 0.001 |

Hirshfeld's rule divides space otherwise. It shares the density at each point among the atoms in proportion to their free, neutral densities, and usually gives smaller charges. Here it was applied to the smooth valence density of the first run.

```
* Integrated atomic properties
# Integrable properties 1 to 4
# Id   cp   ncp   Name  Z   mult     Volume            Pop             Lap          electrons
  1    1    1      H    1   --   3.06898681E+01  1.18225224E+00 -4.48204346E-02  1.15194450E+00
  2    2    2      H    1   --   3.08809841E+01  1.17035700E+00 -6.36952412E-02  1.14008781E+00
  3    3    3      H    1   --   3.07193238E+01  1.21104941E+00  5.25063778E-02  1.17385449E+00
  4    4    4      H    1   --   3.07218110E+01  1.21105126E+00  5.13310709E-02  1.17387319E+00
  5    5    5      H    1   --   3.12783949E+01  1.17163499E+00 -7.67320527E-02  1.14225605E+00
  6    6    6      H    1   --   3.08728104E+01  1.17035769E+00 -6.32601958E-02  1.14006976E+00
  7    7    7      H    1   --   3.04300039E+01  1.20028426E+00  1.18388801E-02  1.16181419E+00
  8    8    8      H    1   --   3.12746991E+01  1.17162411E+00 -7.64674220E-02  1.14222398E+00
  9    9    9      H    1   --   3.04273845E+01  1.20024308E+00  1.18771034E-02  1.16176320E+00
  10   10   10     H    1   --   3.06951035E+01  1.18225534E+00 -4.55696717E-02  1.15197036E+00
  11   11   11     H    1   --   3.06674046E+01  1.18227030E+00 -4.69531369E-02  1.15201817E+00
  12   12   12     H    1   --   3.08556347E+01  1.17039046E+00 -6.19255772E-02  1.14013448E+00
  13   13   13     H    1   --   3.07002529E+01  1.21094523E+00  5.01437719E-02  1.17385417E+00
  14   14   14     H    1   --   3.07025342E+01  1.21102218E+00  5.30857192E-02  1.17387691E+00
  15   15   15     H    1   --   3.12520056E+01  1.17169758E+00 -7.52183383E-02  1.14228311E+00
  16   16   16     H    1   --   3.08518027E+01  1.17040719E+00 -6.54704580E-02  1.14014529E+00
  17   17   17     H    1   --   3.04189361E+01  1.20019174E+00  1.33277571E-02  1.16178037E+00
  18   18   18     H    1   --   3.12751815E+01  1.17156049E+00 -7.70848153E-02  1.14220511E+00
  19   19   19     H    1   --   3.04236525E+01  1.20019719E+00  8.91284831E-03  1.16178827E+00
  20   20   20     H    1   --   3.06734577E+01  1.18231737E+00 -4.36389557E-02  1.15202889E+00
  21   21   21     H    1   --   3.06471510E+01  1.18234940E+00 -4.49206765E-02  1.15202821E+00
  22   22   22     H    1   --   3.08227093E+01  1.17042870E+00 -6.39220632E-02  1.14012768E+00
  23   23   23     H    1   --   3.06896688E+01  1.21093444E+00  5.28263593E-02  1.17381843E+00
  24   24   24     H    1   --   3.06871942E+01  1.21092126E+00  5.32720431E-02  1.17380943E+00
  25   25   25     H    1   --   3.12467173E+01  1.17163125E+00 -7.54405802E-02  1.14220644E+00
  26   26   26     H    1   --   3.08302444E+01  1.17042421E+00 -6.42034474E-02  1.14014646E+00
  27   27   27     H    1   --   3.04107650E+01  1.20010525E+00  9.75973690E-03  1.16171476E+00
  28   28   28     H    1   --   3.12498554E+01  1.17164764E+00 -7.56562225E-02  1.14224527E+00
  29   29   29     H    1   --   3.04130384E+01  1.20013766E+00  9.93377704E-03  1.16174705E+00
  30   30   30     H    1   --   3.06419086E+01  1.18234212E+00 -4.45857141E-02  1.15202297E+00
  31   31   31     H    1   --   3.06663835E+01  1.18232981E+00 -4.35431698E-02  1.15198498E+00
  32   32   32     H    1   --   3.08561340E+01  1.17037260E+00 -6.56718850E-02  1.14009671E+00
  33   33   33     H    1   --   3.07002582E+01  1.21099649E+00  5.31553209E-02  1.17381191E+00
  34   34   34     H    1   --   3.07023734E+01  1.21093894E+00  5.16424822E-02  1.17383397E+00
  35   35   35     H    1   --   3.12717477E+01  1.17158106E+00 -7.68456699E-02  1.14219876E+00
  36   36   36     H    1   --   3.08479127E+01  1.17040536E+00 -6.19194870E-02  1.14009424E+00
  37   37   37     H    1   --   3.04233253E+01  1.20020331E+00  8.54381635E-03  1.16176852E+00
  38   38   38     H    1   --   3.12490506E+01  1.17169567E+00 -7.49472363E-02  1.14224724E+00
  39   39   39     H    1   --   3.04165540E+01  1.20017170E+00  1.32626299E-02  1.16173082E+00
  40   40   40     H    1   --   3.06721580E+01  1.18223933E+00 -4.64676495E-02  1.15198540E+00
  41   41   41     Cl   17  --   1.53317961E+02  1.69262141E+01 -1.25563404E+00  7.08990111E+00
  42   42   42     Cl   17  --   1.53321973E+02  1.67907637E+01 -1.25251121E+00  7.08937198E+00
  43   43   43     Cl   17  --   1.51888425E+02  1.66330756E+01 -1.24876306E+00  7.09058416E+00
  44   44   44     Cl   17  --   1.51899395E+02  1.69034220E+01 -1.25259024E+00  7.08881848E+00
  45   45   45     Cl   17  --   1.51080329E+02  1.68515880E+01 -1.25317867E+00  7.08929390E+00
  46   46   46     Cl   17  --   1.51078556E+02  1.69345912E+01 -1.25497484E+00  7.08981810E+00
  47   47   47     Cl   17  --   1.51899966E+02  1.69365946E+01 -1.25374825E+00  7.08873780E+00
  48   48   48     Cl   17  --   1.51898333E+02  1.68016197E+01 -1.25223258E+00  7.09055453E+00
  49   49   49     Tb   65  --   1.77918819E+02  6.26743404E+01  1.22216273E+00  8.59483763E+00
  50   50   50     Tb   65  --   1.77930924E+02  6.17969713E+01  1.22199820E+00  8.59470987E+00
  51   51   51     Tb   65  --   1.68085479E+02  6.30171917E+01  1.51076300E-01  8.54561966E+00
  52   52   52     Tb   65  --   1.68063854E+02  6.32678101E+01  1.50847268E-01  8.54580647E+00
  53   53   53     Tb   65  --   1.77754985E+02  6.07485619E+01  1.21957494E+00  8.59486177E+00
  54   54   54     Tb   65  --   1.77769366E+02  6.22698865E+01  1.21829795E+00  8.59430035E+00
  55   55   55     Tb   65  --   1.67986868E+02  6.34173255E+01  1.46072618E-01  8.54549900E+00
  56   56   56     Tb   65  --   1.68022651E+02  6.08828972E+01  1.61751663E-01  8.54577225E+00
  57   57   57     Tb   65  --   1.77445781E+02  6.18079702E+01  1.21779584E+00  8.59464201E+00
  58   58   58     Tb   65  --   1.77433792E+02  6.25197802E+01  1.21798786E+00  8.59484796E+00
  59   59   59     Tb   65  --   1.67913693E+02  6.07652199E+01  1.60705058E-01  8.54579369E+00
  60   60   60     Tb   65  --   1.67932962E+02  6.08617301E+01  1.60383194E-01  8.54562209E+00
  61   61   61     Tb   65  --   1.77754114E+02  6.27863721E+01  1.21890010E+00  8.59450308E+00
  62   62   62     Tb   65  --   1.77766658E+02  6.17590261E+01  1.21914608E+00  8.59497102E+00
  63   63   63     Tb   65  --   1.68024462E+02  6.05590481E+01  1.64236969E-01  8.54588587E+00
  64   64   64     Tb   65  --   1.67967051E+02  6.34079380E+01  1.46236545E-01  8.54565644E+00
------------------------------------------------------------------------------------------------
  Sum                            5.21341279E+03  1.17480390E+03 -5.34640165E-10  2.40000001E+02
```

critic2 took 19.6 s, reading the grids included, with 16 threads (AMD EPYC).

| Element | Valence | Mean N | Hirshfeld charge (e) | Bader charge (e) |
| --- | --- | --- | --- | --- |
| Tb | 9 | 8.570 | +0.430 | +1.843 |
| H | 1 | 1.154 | -0.154 | -0.601 |
| Cl | 7 | 7.090 | -0.090 | -0.679 |

The nominal charges are oxidation states that were assumed with the composition, and not calculated, so they need not be this structure's. Against them the mean Bader charges are Tb +1.84 for +3 (61%), H -0.60 for -1 (60%) and Cl -0.68 for -1 (68%).

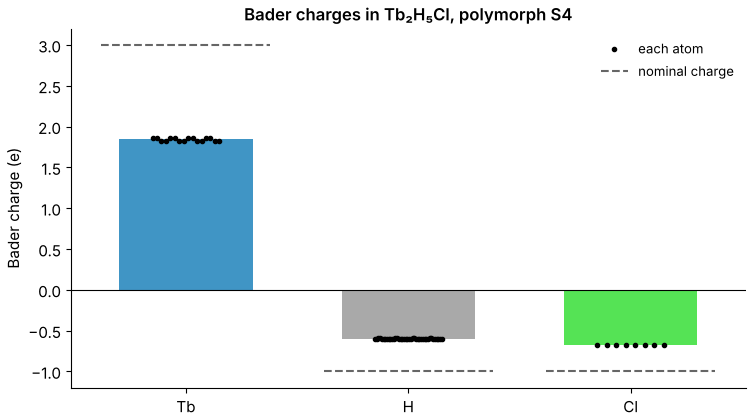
The Bader charge of each atom (dots) and each element's mean (bars), with the assumed nominal charges (dashed).

Neighbours are pairs with no third atom in the sphere that they span, and within 1.2 times either atom's nearest distance, with each distance scaled by the two covalent radii. A contact with under a fifth of the density of the densest one between the same elements is left out, as is one whose line dips twice. Along each pair's straight line the density of all electrons was interpolated, and its least value found. That lies close to the bond critical point of an unbent bond. It is low where closed shells touch, and higher where electrons are shared. Its place divides the distance into two radii.

| Pair | Distance (Å) | In the cell | Least density (e/Å³) | First radius (Å) | Second radius (Å) |
| --- | --- | --- | --- | --- | --- |
| Tb9–Cl5 | 2.770 | 1 | 0.261 | 1.36 | 1.41 |
| Tb10–Cl6 | 2.770 | 1 | 0.261 | 1.36 | 1.41 |
| Tb5–Cl3 | 2.771 | 1 | 0.260 | 1.36 | 1.41 |
| Tb6–Cl4 | 2.771 | 1 | 0.261 | 1.36 | 1.41 |
| Tb1–Cl1 | 2.772 | 2 | 0.260 | 1.36 | 1.41 |
| Tb2–Cl2 | 2.772 | 3 | 0.259 | 1.36 | 1.41 |
| Tb5–Cl3 | 2.772 | 1 | 0.260 | 1.36 | 1.41 |
| Tb6–Cl4 | 2.772 | 1 | 0.260 | 1.36 | 1.41 |
| Tb9–Cl5 | 2.772 | 2 | 0.260 | 1.36 | 1.41 |
| Tb10–Cl6 | 2.772 | 2 | 0.260 | 1.36 | 1.41 |
| Tb13–Cl7 | 2.772 | 3 | 0.260 | 1.36 | 1.41 |
| Tb14–Cl8 | 2.772 | 3 | 0.260 | 1.36 | 1.41 |
| Tb1–Cl1 | 2.773 | 1 | 0.259 | 1.36 | 1.41 |
| Tb5–Cl3 | 2.773 | 1 | 0.259 | 1.36 | 1.41 |
| Tb6–Cl4 | 2.773 | 1 | 0.259 | 1.36 | 1.41 |
| Tb3–H7 | 2.133 | 3 | 0.331 | 1.32 | 0.81 |
| Tb4–H9 | 2.133 | 3 | 0.331 | 1.32 | 0.81 |
| Tb7–H17 | 2.133 | 3 | 0.331 | 1.32 | 0.81 |
| Tb8–H19 | 2.133 | 3 | 0.331 | 1.32 | 0.81 |
| Tb11–H27 | 2.133 | 3 | 0.331 | 1.32 | 0.81 |
| Tb12–H29 | 2.133 | 3 | 0.331 | 1.32 | 0.81 |
| Tb15–H37 | 2.133 | 3 | 0.331 | 1.32 | 0.81 |
| Tb16–H39 | 2.133 | 3 | 0.331 | 1.32 | 0.81 |
| Tb5–H13 | 2.148 | 1 | 0.324 | 1.31 | 0.84 |
| Tb10–H24 | 2.148 | 1 | 0.324 | 1.31 | 0.84 |
| Tb1–H3 | 2.149 | 3 | 0.323 | 1.31 | 0.84 |
| Tb2–H4 | 2.149 | 3 | 0.323 | 1.31 | 0.84 |
| Tb5–H13 | 2.149 | 2 | 0.323 | 1.31 | 0.84 |
| Tb6–H14 | 2.149 | 3 | 0.323 | 1.31 | 0.84 |
| Tb9–H23 | 2.149 | 3 | 0.323 | 1.31 | 0.84 |
| Tb10–H24 | 2.149 | 2 | 0.323 | 1.31 | 0.84 |
| Tb13–H33 | 2.149 | 3 | 0.323 | 1.31 | 0.84 |
| Tb14–H34 | 2.149 | 3 | 0.323 | 1.31 | 0.84 |
| Tb9–H26 | 2.213 | 1 | 0.282 | 1.35 | 0.86 |
| Tb10–H22 | 2.213 | 1 | 0.283 | 1.35 | 0.86 |
| Tb5–H16 | 2.214 | 1 | 0.282 | 1.35 | 0.86 |
| Tb6–H12 | 2.214 | 1 | 0.282 | 1.35 | 0.86 |
| Tb13–H36 | 2.214 | 1 | 0.282 | 1.35 | 0.86 |
| Tb1–H6 | 2.215 | 1 | 0.281 | 1.35 | 0.86 |
| Tb2–H2 | 2.215 | 1 | 0.281 | 1.35 | 0.86 |
| Tb14–H32 | 2.215 | 1 | 0.282 | 1.35 | 0.86 |
| Tb11–H30 | 2.251 | 1 | 0.260 | 1.35 | 0.90 |
| Tb12–H21 | 2.251 | 1 | 0.260 | 1.35 | 0.90 |
| Tb7–H20 | 2.252 | 1 | 0.259 | 1.35 | 0.90 |
| Tb8–H11 | 2.252 | 1 | 0.260 | 1.35 | 0.90 |
| Tb15–H40 | 2.252 | 1 | 0.259 | 1.35 | 0.90 |
| Tb16–H31 | 2.252 | 1 | 0.259 | 1.35 | 0.90 |
| Tb3–H10 | 2.253 | 1 | 0.259 | 1.35 | 0.90 |
| Tb4–H1 | 2.253 | 1 | 0.259 | 1.35 | 0.90 |
| Tb7–H28 | 2.268 | 1 | 0.252 | 1.36 | 0.91 |
| Tb11–H38 | 2.268 | 1 | 0.252 | 1.36 | 0.91 |
| Tb12–H15 | 2.268 | 1 | 0.252 | 1.36 | 0.91 |
| Tb15–H8 | 2.268 | 1 | 0.251 | 1.36 | 0.91 |
| Tb16–H25 | 2.268 | 1 | 0.252 | 1.36 | 0.91 |
| Tb3–H18 | 2.269 | 1 | 0.251 | 1.36 | 0.91 |
| Tb4–H35 | 2.269 | 1 | 0.251 | 1.36 | 0.91 |
| Tb8–H5 | 2.269 | 1 | 0.251 | 1.36 | 0.91 |
| Tb10–H30 | 2.356 | 1 | 0.208 | 1.39 | 0.97 |
| Tb5–H11 | 2.357 | 1 | 0.208 | 1.39 | 0.97 |
| Tb6–H20 | 2.357 | 2 | 0.207 | 1.39 | 0.97 |
| Tb9–H21 | 2.357 | 2 | 0.208 | 1.39 | 0.97 |
| Tb10–H30 | 2.357 | 1 | 0.207 | 1.39 | 0.97 |
| Tb13–H31 | 2.357 | 1 | 0.207 | 1.39 | 0.97 |
| Tb14–H40 | 2.357 | 1 | 0.207 | 1.39 | 0.97 |
| Tb1–H1 | 2.358 | 3 | 0.207 | 1.39 | 0.97 |
| Tb2–H10 | 2.358 | 3 | 0.207 | 1.39 | 0.97 |
| Tb5–H11 | 2.358 | 1 | 0.207 | 1.39 | 0.97 |
| Tb9–H21 | 2.358 | 1 | 0.207 | 1.39 | 0.97 |
| Tb10–H30 | 2.358 | 1 | 0.207 | 1.39 | 0.97 |
| Tb13–H31 | 2.358 | 2 | 0.207 | 1.39 | 0.97 |
| Tb14–H40 | 2.358 | 2 | 0.207 | 1.39 | 0.97 |
| Tb5–H11 | 2.359 | 1 | 0.207 | 1.39 | 0.97 |
| Tb6–H20 | 2.359 | 1 | 0.207 | 1.39 | 0.97 |
| Tb11–H25 | 2.368 | 1 | 0.201 | 1.40 | 0.97 |
| Tb12–H28 | 2.368 | 1 | 0.201 | 1.40 | 0.97 |
| Tb16–H38 | 2.368 | 1 | 0.201 | 1.40 | 0.97 |
| Tb3–H5 | 2.369 | 1 | 0.200 | 1.40 | 0.97 |
| Tb4–H8 | 2.369 | 1 | 0.200 | 1.40 | 0.97 |
| Tb7–H15 | 2.369 | 3 | 0.200 | 1.40 | 0.97 |
| Tb8–H18 | 2.369 | 2 | 0.200 | 1.40 | 0.97 |
| Tb11–H25 | 2.369 | 1 | 0.200 | 1.40 | 0.97 |
| Tb12–H28 | 2.369 | 2 | 0.200 | 1.40 | 0.97 |
| Tb15–H35 | 2.369 | 2 | 0.200 | 1.40 | 0.97 |
| Tb16–H38 | 2.369 | 2 | 0.200 | 1.40 | 0.97 |
| Tb3–H5 | 2.370 | 2 | 0.200 | 1.40 | 0.97 |
| Tb4–H8 | 2.370 | 2 | 0.200 | 1.40 | 0.97 |
| Tb8–H18 | 2.370 | 1 | 0.200 | 1.40 | 0.97 |
| Tb11–H25 | 2.370 | 1 | 0.200 | 1.40 | 0.97 |
| Tb15–H35 | 2.370 | 1 | 0.200 | 1.40 | 0.97 |
| Tb7–H12 | 2.373 | 1 | 0.197 | 1.40 | 0.97 |
| Tb8–H16 | 2.373 | 1 | 0.197 | 1.40 | 0.97 |
| Tb11–H22 | 2.373 | 2 | 0.197 | 1.40 | 0.97 |
| Tb12–H26 | 2.373 | 1 | 0.197 | 1.40 | 0.97 |
| Tb15–H32 | 2.373 | 1 | 0.197 | 1.40 | 0.97 |
| Tb3–H2 | 2.374 | 1 | 0.197 | 1.40 | 0.97 |
| Tb4–H6 | 2.374 | 3 | 0.197 | 1.40 | 0.97 |
| Tb7–H12 | 2.374 | 1 | 0.197 | 1.40 | 0.97 |
| Tb8–H16 | 2.374 | 2 | 0.197 | 1.40 | 0.97 |
| Tb12–H26 | 2.374 | 1 | 0.197 | 1.40 | 0.97 |
| Tb15–H32 | 2.374 | 1 | 0.197 | 1.40 | 0.97 |
| Tb16–H36 | 2.374 | 2 | 0.197 | 1.40 | 0.97 |
| Tb3–H2 | 2.375 | 2 | 0.197 | 1.40 | 0.97 |
| Tb7–H12 | 2.375 | 1 | 0.196 | 1.40 | 0.97 |
| Tb11–H22 | 2.375 | 1 | 0.196 | 1.40 | 0.97 |
| Tb12–H26 | 2.375 | 1 | 0.196 | 1.40 | 0.97 |
| Tb15–H32 | 2.375 | 1 | 0.197 | 1.40 | 0.97 |
| Tb16–H36 | 2.375 | 1 | 0.197 | 1.40 | 0.97 |

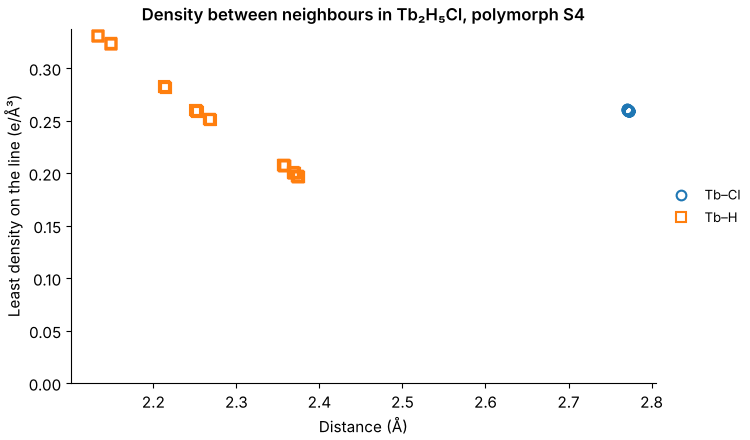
The least electron density on the straight line between each pair of neighbours, against their distance.

This is the density in e/Å³ along the densest contact of each pair of elements, against the share of the way from the first atom to the second.

| Share | Tb–Cl, 2.77 Å | Tb–H, 2.13 Å |
| --- | --- | --- |
| 0.15 | 23.3 | 67.9 |
| 0.20 | 7.19 | 20.7 |
| 0.25 | 3.44 | 8.21 |
| 0.30 | 1.71 | 4.45 |
| 0.35 | 0.836 | 2.61 |
| 0.40 | 0.438 | 1.52 |
| 0.45 | 0.286 | 0.893 |
| 0.50 | 0.264 | 0.553 |
| 0.55 | 0.325 | 0.39 |
| 0.60 | 0.465 | 0.334 |
| 0.65 | 0.704 | 0.343 |
| 0.70 | 1.07 | 0.402 |
| 0.75 | 1.55 | 0.514 |
| 0.80 | 2.03 | 0.7 |
| 0.85 | 3.52 | 0.979 |

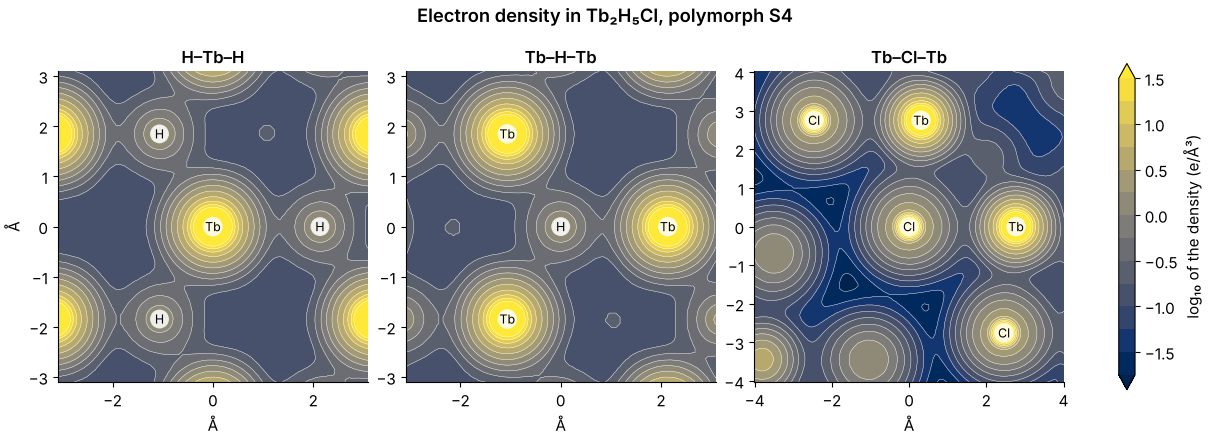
The density of all electrons in planes through H–Tb–H, Tb–H–Tb and Tb–Cl–Tb, with contours a quarter of a decade apart. Atoms within 0.35 Å of a plane are labelled.

The electron localisation function, ELF, is near 1 where electrons pair, 0.5 in a uniform gas, and near 0 between closed shells. It was found from the smooth valence orbitals on a grid of 24×24×392 points, so it is only qualitative near a nucleus, and means nothing inside the cores. These are its values along the same lines.

| Share | Tb–Cl | Tb–H |
| --- | --- | --- |
| 0.25 | 0.41 | 0.20 |
| 0.30 | 0.45 | 0.32 |
| 0.35 | 0.37 | 0.39 |
| 0.40 | 0.22 | 0.40 |
| 0.45 | 0.14 | 0.35 |
| 0.50 | 0.21 | 0.28 |
| 0.55 | 0.50 | 0.23 |
| 0.60 | 0.76 | 0.28 |
| 0.65 | 0.85 | 0.51 |
| 0.70 | 0.87 | 0.80 |
| 0.75 | 0.86 | 0.96 |

| Pair | Mean ELF where the density is least |
| --- | --- |
| Tb–Cl | 0.18 |
| Tb–H | 0.24 |

Its maxima above 0.6 that lie over 0.45 Å from every nucleus mark bonding pairs, lone pairs, or the closed outer shell of an anion or a cation. One this close to a heavy atom can lie inside its core. In a void with almost no density the function is unreliable. Those over 0.5 Å beyond the nearest atom's covalent radius aren't listed. This is the highest beside each site.

| Nearest site | ELF | Fractional position | Distance (Å) | Next nearest | Its distance (Å) |
| --- | --- | --- | --- | --- | --- |
| Cl3 | 0.90 | 0.458 0.292 0.365 | 0.80 | Cl4 | 3.03 |
| Cl5 | 0.90 | 0.125 0.958 0.615 | 0.81 | Cl6 | 3.02 |
| Cl8 | 0.90 | 0.125 0.958 0.885 | 0.81 | Cl7 | 3.03 |
| Cl6 | 0.90 | 0.458 0.292 0.635 | 0.82 | Cl5 | 3.01 |
| Cl1 | 0.90 | 0.458 0.292 0.115 | 0.84 | Cl2 | 3.04 |
| Cl7 | 0.90 | 0.792 0.625 0.865 | 0.84 | Cl8 | 3.01 |
| Cl2 | 0.90 | 0.125 0.958 0.135 | 0.85 | Cl1 | 3.03 |
| Cl4 | 0.90 | 0.792 0.625 0.385 | 0.85 | Cl3 | 3.01 |

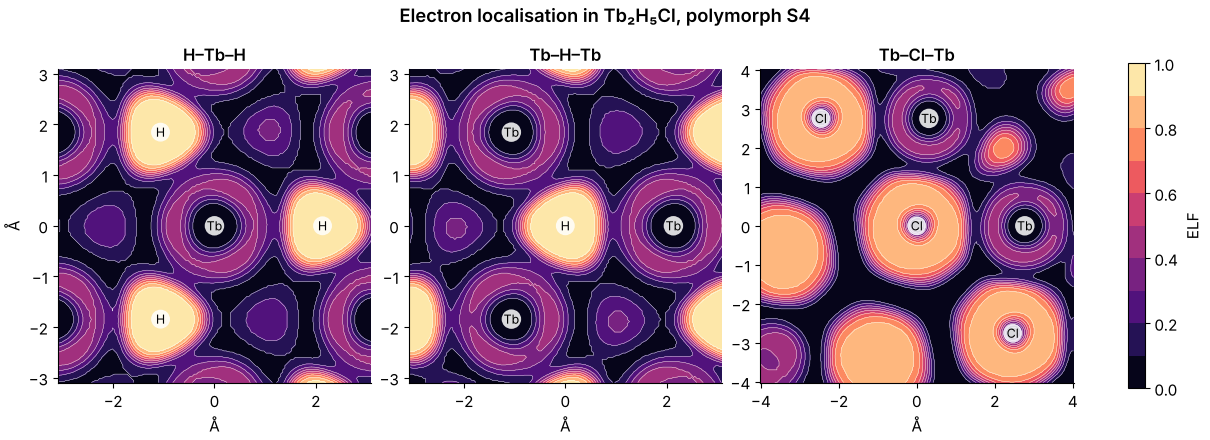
The electron localisation function of the valence electrons in planes through H–Tb–H, Tb–H–Tb and Tb–Cl–Tb. Atoms within 0.35 Å of a plane are labelled, and values inside their cores mean nothing. Any specks or ragged edges where the density is low are numerical noise.

VASP averages an electron's electrostatic energy in the smooth density over a small sphere round each nucleus. Between atoms of one element, a lower energy tends to bind the core electrons more tightly. It isn't a core level, which also feels exchange and correlation, and the true shape of the atom's own shells inside its sphere. So calculated core levels can split by more or less. These are VASP's values in eV, with the atoms in order of atomic number.

```
 average (electrostatic) potential at core
       1 -32.2908       2 -32.4430       3 -32.4339       4 -32.4430       5 -32.3558
       6 -32.4324       7 -32.6022       8 -32.3434       9 -32.5901      10 -32.2997
      11 -32.3124      12 -32.4949      13 -32.4544      14 -32.4919      15 -32.4088
      16 -32.4521      17 -32.6519      18 -32.3570      19 -32.6045      20 -32.3512
      21 -32.3580      22 -32.4877      23 -32.4962      24 -32.4850      25 -32.3950
      26 -32.5000      27 -32.6382      28 -32.4093      29 -32.6525      30 -32.3468
      31 -32.3367      32 -32.4357      33 -32.4762      34 -32.4378      35 -32.3434
      36 -32.4806      37 -32.5897      38 -32.3941      39 -32.6368      40 -32.2953
      41-151.3702      42-151.3760      43-151.3933      44-151.4172      45-151.4248
      46-151.4179      47-151.4041      48-151.3803      49 -40.4499      50 -40.4599
      51 -40.4502      52 -40.4367      53 -40.4692      54 -40.5088      55 -40.4993
      56 -40.4513      57 -40.5111      58 -40.4984      59 -40.4833      60 -40.4988
      61 -40.4914      62 -40.4527      63 -40.4360      64 -40.4830
```

| Site | Energy at the core (eV) | Below the element's mean (eV) | Madelung potential of the Bader charges (V) | Of the nominal charges (V) |
| --- | --- | --- | --- | --- |
| Tb1 | -40.450 | -0.02 | -17.02 | -27.09 |
| Tb2 | -40.460 | -0.01 | -16.99 | -27.10 |
| Tb3 | -40.450 | -0.02 | -16.52 | -28.61 |
| Tb4 | -40.437 | -0.04 | -16.55 | -28.59 |
| Tb5 | -40.469 | 0.00 | -16.94 | -27.10 |
| Tb6 | -40.509 | +0.04 | -16.84 | -27.10 |
| Tb7 | -40.499 | +0.03 | -16.35 | -28.59 |
| Tb8 | -40.451 | -0.02 | -16.51 | -28.61 |
| Tb9 | -40.511 | +0.04 | -16.80 | -27.08 |
| Tb10 | -40.498 | +0.02 | -16.83 | -27.08 |
| Tb11 | -40.483 | +0.01 | -16.39 | -28.59 |
| Tb12 | -40.499 | +0.03 | -16.34 | -28.59 |
| Tb13 | -40.491 | +0.02 | -16.88 | -27.09 |
| Tb14 | -40.453 | -0.02 | -16.98 | -27.09 |
| Tb15 | -40.436 | -0.04 | -16.54 | -28.59 |
| Tb16 | -40.483 | +0.01 | -16.41 | -28.60 |
| H1 | -32.291 | -0.16 | +8.55 | +13.55 |
| H2 | -32.443 | -0.01 | +8.42 | +12.77 |
| H3 | -32.434 | -0.02 | +8.76 | +14.69 |
| H4 | -32.443 | -0.01 | +8.78 | +14.68 |
| H5 | -32.356 | -0.09 | +8.30 | +12.10 |
| H6 | -32.432 | -0.02 | +8.39 | +12.78 |
| H7 | -32.602 | +0.15 | +9.25 | +13.71 |
| H8 | -32.343 | -0.11 | +8.27 | +12.13 |
| H9 | -32.590 | +0.14 | +9.22 | +13.73 |
| H10 | -32.300 | -0.15 | +8.58 | +13.54 |
| H11 | -32.312 | -0.14 | +8.63 | +13.54 |
| H12 | -32.495 | +0.04 | +8.59 | +12.79 |
| H13 | -32.454 | 0.00 | +8.83 | +14.67 |
| H14 | -32.492 | +0.04 | +8.93 | +14.68 |
| H15 | -32.409 | -0.04 | +8.48 | +12.13 |
| H16 | -32.452 | 0.00 | +8.46 | +12.77 |
| H17 | -32.652 | +0.20 | +9.42 | +13.73 |
| H18 | -32.357 | -0.09 | +8.30 | +12.10 |
| H19 | -32.605 | +0.15 | +9.27 | +13.71 |
| H20 | -32.351 | -0.10 | +8.74 | +13.55 |
| H21 | -32.358 | -0.09 | +8.79 | +13.58 |
| H22 | -32.488 | +0.04 | +8.58 | +12.81 |
| H23 | -32.496 | +0.05 | +8.97 | +14.69 |
| H24 | -32.485 | +0.03 | +8.94 | +14.70 |
| H25 | -32.395 | -0.06 | +8.42 | +12.13 |
| H26 | -32.500 | +0.05 | +8.63 | +12.80 |
| H27 | -32.638 | +0.19 | +9.38 | +13.74 |
| H28 | -32.409 | -0.04 | +8.48 | +12.14 |
| H29 | -32.653 | +0.20 | +9.44 | +13.74 |
| H30 | -32.347 | -0.10 | +8.75 | +13.58 |
| H31 | -32.337 | -0.11 | +8.69 | +13.55 |
| H32 | -32.436 | -0.01 | +8.43 | +12.79 |
| H33 | -32.476 | +0.03 | +8.88 | +14.68 |
| H34 | -32.438 | -0.01 | +8.79 | +14.69 |
| H35 | -32.343 | -0.11 | +8.27 | +12.13 |
| H36 | -32.481 | +0.03 | +8.53 | +12.78 |
| H37 | -32.590 | +0.14 | +9.24 | +13.73 |
| H38 | -32.394 | -0.06 | +8.42 | +12.13 |
| H39 | -32.637 | +0.19 | +9.36 | +13.73 |
| H40 | -32.295 | -0.15 | +8.59 | +13.56 |
| Cl1 | -151.370 | -0.03 | +2.43 | +5.12 |
| Cl2 | -151.376 | -0.02 | +2.43 | +5.12 |
| Cl3 | -151.393 | 0.00 | +2.52 | +5.10 |
| Cl4 | -151.417 | +0.02 | +2.56 | +5.10 |
| Cl5 | -151.425 | +0.03 | +2.64 | +5.14 |
| Cl6 | -151.418 | +0.02 | +2.62 | +5.14 |
| Cl7 | -151.404 | +0.01 | +2.52 | +5.11 |
| Cl8 | -151.380 | -0.02 | +2.48 | +5.11 |

The Madelung potentials are Ewald sums over point charges at the other nuclei. A higher one binds electrons more tightly, but it leaves out the atom's own charge and the shapes of its neighbours, so it need not follow small shifts. Their energy, E = ½ Σ qV, is -5.59 eV per atom with the Bader charges and -14.94 with the nominal ones.

## Thermal expansion and heat capacity of polymorph S4

The phonons here are calculated in the learned interatomic potential that was used for the structure search.

A harmonic crystal doesn't expand. A real one does because its frequencies change with strain, so that straining it can lower the phonons' free energy at the cost of some elastic energy. Two routes are taken. The first expands to first order about the static structure, which gives every direction. The second finds the least of the free energy over several volumes, which also gives the bulk modulus against temperature, but it keeps the static shape of the cell at each volume. Neither includes the change of frequency that the phonons' own amplitudes bring.

### Polymorph S4

The structure (P1, 64 atoms) was taken from DFT and relaxed again in the learned potential, since phonons need a structure at rest in the forces that are used. Its volume went from 12.071 to 11.934 Å³ per atom, a change of −1.1%, and the furthest that an atom moved within the cell was 0.053 Å. The conventional cell is then a = 3.679, b = 3.679 and c = 65.163 Å, with α = 90.0°, β = 90.0° and γ = 60.0°.

The force constants come from moving each of the 64 atoms of the primitive cell by ±0.02 Å along three axes, in a supercell of 3392 atoms whose shortest repeat is 24.1 Å. On a mesh of 18×18×2 wave vectors, which avoids Γ, the frequencies reach 43.38 THz and average 20.59 THz. As interpolated, the lowest is imaginary, at 6.78i THz, and the 0.28% of the modes that are imaginary or under 0.1 THz are left out of every sum.

The softest interpolated modes were calculated again in supercells that hold their wave vectors, which are given in the conventional cell's reciprocal axes.

| q | Atoms in the supercell | Lowest mode as interpolated (THz) | Calculated directly (THz) |
| --- | --- | --- | --- |
| (−1/3, 1/3, −1/3) | 192 | 6.96i | 6.91i |
| (1/3, −1/3, 0) | 192 | 6.96i | 6.91i |

The mesh's modes are spread as follows, per atom of the crystal. Each mode is divided among the elements by their shares of its kinetic energy.

| Frequency (THz) | All | H | Cl | Tb |
| --- | --- | --- | --- | --- |
| 0.00 to 1.45 | 0.0203 | 0.0003 | 0.0022 | 0.0178 |
| 1.45 to 2.89 | 0.1973 | 0.0027 | 0.0214 | 0.1732 |
| 2.89 to 4.34 | 0.3643 | 0.0036 | 0.0284 | 0.3323 |
| 4.34 to 5.78 | 0.3592 | 0.0051 | 0.1661 | 0.1880 |
| 5.78 to 7.23 | 0.1243 | 0.0053 | 0.0950 | 0.0239 |
| 7.23 to 8.68 | 0.0801 | 0.0099 | 0.0593 | 0.0108 |
| 8.68 to 10.12 | 0.0183 | 0.0178 | 0.0004 | 0.0001 |
| 10.12 to 11.57 | 0.0216 | 0.0213 | 0.0002 | 0.0001 |
| 11.57 to 13.01 | 0.0251 | 0.0248 | 0.0001 | 0.0002 |
| 13.01 to 14.46 | 0.0187 | 0.0185 | 0.0000 | 0.0001 |
| 14.46 to 15.91 | 0.0135 | 0.0133 | 0.0001 | 0.0001 |
| 15.91 to 17.35 | 0.0326 | 0.0321 | 0.0004 | 0.0001 |
| 17.35 to 18.80 | 0.0524 | 0.0517 | 0.0006 | 0.0001 |
| 18.80 to 20.24 | 0.0320 | 0.0317 | 0.0001 | 0.0002 |
| 20.24 to 21.69 | 0.0701 | 0.0697 | 0.0000 | 0.0003 |
| 21.69 to 23.14 | 0.0828 | 0.0826 | 0.0000 | 0.0002 |
| 23.14 to 24.58 | 0.0551 | 0.0550 | 0.0000 | 0.0001 |
| 24.58 to 26.03 | 0.1595 | 0.1592 | 0.0000 | 0.0002 |
| 26.03 to 27.47 | 0.1534 | 0.1532 | 0.0000 | 0.0002 |
| 27.47 to 28.92 | 0.1266 | 0.1264 | 0.0000 | 0.0002 |
| 28.92 to 30.37 | 0.1079 | 0.1077 | 0.0000 | 0.0001 |
| 30.37 to 31.81 | 0.0070 | 0.0070 | 0.0000 | 0.0000 |
| 31.81 to 33.26 | 0.0831 | 0.0828 | 0.0000 | 0.0002 |
| 33.26 to 34.71 | 0.0698 | 0.0697 | 0.0000 | 0.0001 |
| 34.71 to 36.15 | 0.0912 | 0.0911 | 0.0001 | 0.0001 |
| 36.15 to 37.60 | 0.0503 | 0.0503 | 0.0000 | 0.0000 |
| 37.60 to 39.04 | 0.0751 | 0.0750 | 0.0000 | 0.0000 |
| 39.04 to 40.49 | 0.1265 | 0.1262 | 0.0000 | 0.0003 |
| 40.49 to 41.94 | 0.2540 | 0.2534 | 0.0000 | 0.0005 |
| 41.94 to 43.38 | 0.1195 | 0.1193 | 0.0000 | 0.0002 |

#### Heat capacity and entropy

With x = hν/kT, a mode adds k·x²eˣ/(eˣ − 1)² to the heat capacity, k[x/(eˣ − 1) − ln(1 − e⁻ˣ)] to the entropy, and hν/2 + kT ln(1 − e⁻ˣ) to the free energy. These are averaged over the mesh, and given per atom. The mean square frequency is 639.05 THz², which corresponds to a Debye temperature of (h/k)·√(5⟨ν²⟩/3) = 1566 K.

| T (K) | Free energy (meV) | Energy (meV) | Entropy (k) | Cv (k) | Cv (J/(g K)) |
| --- | --- | --- | --- | --- | --- |
| 0 | 127.83 | 127.83 | 0.0000 | 0.0000 | 0.0000 |
| 30 | 127.80 | 127.93 | 0.0492 | 0.1382 | 0.0256 |
| 40 | 127.73 | 128.10 | 0.1052 | 0.2595 | 0.0482 |
| 50 | 127.61 | 128.37 | 0.1766 | 0.3834 | 0.0712 |
| 75 | 127.01 | 129.49 | 0.3835 | 0.6395 | 0.1187 |
| 100 | 125.96 | 131.07 | 0.5928 | 0.8118 | 0.1507 |
| 125 | 124.47 | 132.95 | 0.7875 | 0.9317 | 0.1729 |
| 150 | 122.58 | 135.06 | 0.9659 | 1.0256 | 0.1904 |
| 200 | 117.72 | 139.84 | 1.2837 | 1.1895 | 0.2208 |
| 250 | 111.57 | 145.32 | 1.5665 | 1.3525 | 0.2511 |
| 300 | 104.25 | 151.50 | 1.8277 | 1.5176 | 0.2817 |
| 350 | 95.84 | 158.39 | 2.0738 | 1.6778 | 0.3114 |
| 400 | 86.39 | 165.94 | 2.3077 | 1.8267 | 0.3391 |
| 450 | 75.97 | 174.11 | 2.5308 | 1.9609 | 0.3640 |
| 500 | 64.60 | 182.82 | 2.7437 | 2.0794 | 0.3860 |
| 600 | 39.22 | 201.61 | 3.1407 | 2.2726 | 0.4218 |
| 700 | 10.57 | 221.84 | 3.5024 | 2.4172 | 0.4487 |
| 800 | −21.05 | 243.16 | 3.8326 | 2.5257 | 0.4688 |
| 900 | −55.40 | 265.30 | 4.1351 | 2.6080 | 0.4841 |
| 1000 | −92.25 | 288.06 | 4.4133 | 2.6713 | 0.4958 |

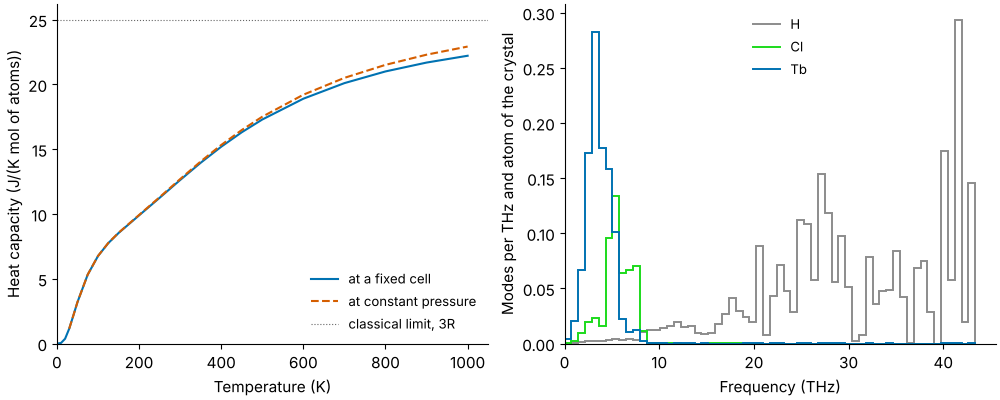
The lattice's heat capacity in S4 (left), and the density of the phonons from which it comes, divided among the elements by their shares of each mode's kinetic energy (right).

#### Stiffness

The cell was strained by ±0.6% in each of the six Voigt directions, with shears as engineering strains, and its atoms were relaxed each time. x, y and z are the Cartesian axes in which the conventional cell's unit vectors are a = (−0.500, −0.866, 0.000), b = (−1.000, 0.000, 0.000), c = (0.000, 0.000, −1.000). Stresses are in GPa, and positive in tension.

| Strain | xx | yy | zz | yz | xz | xy | Energy (meV/atom) | Largest shift (Å) |
| --- | --- | --- | --- | --- | --- | --- | --- | --- |
| +xx | 1.029 | 0.269 | 0.057 | 0.011 | 0.000 | 0.000 | 0.234 | 0.006 |
| −xx | −1.068 | −0.281 | −0.062 | −0.011 | 0.000 | 0.000 | 0.240 | 0.006 |
| +yy | 0.272 | 1.027 | 0.057 | −0.011 | 0.000 | 0.000 | 0.233 | 0.007 |
| −yy | −0.279 | −1.071 | −0.061 | 0.011 | 0.000 | 0.000 | 0.240 | 0.006 |
| +zz | 0.053 | 0.053 | 0.350 | 0.000 | 0.000 | 0.000 | 0.083 | 0.030 |
| −zz | −0.065 | −0.065 | −0.415 | 0.000 | 0.000 | 0.000 | 0.093 | 0.028 |
| +yz | 0.010 | −0.012 | −0.008 | 0.092 | 0.000 | 0.000 | 0.023 | 0.029 |
| −yz | −0.012 | 0.010 | −0.008 | −0.088 | 0.000 | 0.000 | 0.022 | 0.028 |
| +xz | −0.001 | −0.001 | −0.008 | −0.002 | 0.090 | 0.011 | 0.022 | 0.029 |
| −xz | −0.001 | −0.001 | −0.008 | −0.002 | −0.090 | −0.011 | 0.023 | 0.029 |
| +xy | −0.004 | −0.002 | −0.001 | 0.000 | 0.011 | 0.387 | 0.089 | 0.005 |
| −xy | −0.005 | −0.002 | −0.001 | 0.000 | −0.011 | −0.387 | 0.089 | 0.005 |

Each column of the stiffness is the difference between two such stresses over 0.012. So C₁₁ = (1.029 − (−1.068))/0.012 = 174.8 GPa. Making the matrix symmetric and giving it the relaxed structure's symmetry changes no entry by more than 0.1 GPa.

| C (GPa) | xx | yy | zz | yz | xz | xy |
| --- | --- | --- | --- | --- | --- | --- |
| xx | 174.8 | 45.9 | 9.9 | 1.8 | 0.0 | 0.0 |
| yy | 45.9 | 174.8 | 9.9 | −1.9 | 0.0 | 0.0 |
| zz | 9.9 | 9.9 | 63.7 | 0.0 | 0.0 | 0.0 |
| yz | 1.8 | −1.9 | 0.0 | 15.0 | 0.0 | 0.0 |
| xz | 0.0 | 0.0 | 0.0 | 0.0 | 15.0 | 1.8 |
| xy | 0.0 | 0.0 | 0.0 | 0.0 | 1.8 | 64.5 |

Its least eigenvalue is 14.9 GPa, so it resists every strain. Its inverse is the compliance S, and one over the sum of S's upper left nine entries is the static bulk modulus under even pressure, 44.9 GPa.

#### Grüneisen parameters

The force constants were calculated again in each of the twelve strained cells. A mode with eigenvector e and angular frequency ω then has γᵢ = −⟨e|∂D/∂εᵢ|e⟩/(2ω²) = −∂ln ω/∂εᵢ, where D is the dynamical matrix, and its volume parameter is the mean of γ along x, y and z. The optical modes at Γ are these. Each tensor is given the relaxed structure's symmetry, since a supercell can have less. Modes within 0.005 THz share their mean. No separate long-range electric term is added to the phonons, so the splitting of longitudinal from transverse optical modes is missing at Γ and rough near it.

| Mode | THz | Mostly | γ xx | γ yy | γ zz | γ volume |
| --- | --- | --- | --- | --- | --- | --- |
| 4 | 0.22 | Tb 89% | 2.33 | 2.33 | 14.01 | 6.22 |
| 5 | 0.22 | Tb 89% | 2.33 | 2.33 | 14.01 | 6.22 |
| 6 | 0.23 | Tb 89% | 2.42 | 2.42 | 15.88 | 6.91 |
| 7 | 0.23 | Tb 89% | 2.42 | 2.42 | 15.88 | 6.91 |
| 8 | 0.34 | Tb 90% | 2.68 | 2.68 | 17.02 | 7.46 |
| 9 | 0.34 | Tb 90% | 2.68 | 2.68 | 17.02 | 7.46 |
| 10 | 0.46 | Tb 90% | 1.80 | 1.80 | 13.92 | 5.84 |
| 11 | 0.47 | Tb 90% | 2.85 | 2.85 | 17.33 | 7.68 |
| 12 | 0.69 | Tb 91% | 2.64 | 2.64 | 17.17 | 7.48 |
| 13 | 0.84 | Tb 82% | 1.13 | 1.13 | −0.17 | 0.70 |
| 14 | 0.85 | Tb 82% | 1.13 | 1.13 | −0.17 | 0.70 |
| 15 | 0.90 | Tb 83% | 1.19 | 1.19 | 2.44 | 1.61 |
| 16 | 0.90 | Tb 83% | 1.19 | 1.19 | 2.44 | 1.61 |
| 17 | 0.91 | Tb 83% | 1.19 | 1.19 | 2.44 | 1.61 |
| 18 | 0.91 | Tb 83% | 1.19 | 1.19 | 2.44 | 1.61 |
| 19 | 0.96 | Tb 84% | 1.43 | 1.43 | 4.02 | 2.29 |
| 20 | 0.96 | Tb 84% | 1.43 | 1.43 | 4.02 | 2.29 |
| 21 | 1.60 | Tb 89% | 1.09 | 1.09 | 0.08 | 0.75 |
| 22 | 1.60 | Tb 89% | 1.09 | 1.09 | 0.08 | 0.75 |
| 23 | 1.62 | Tb 89% | 1.18 | 1.18 | 0.52 | 0.96 |
| 24 | 1.62 | Tb 89% | 1.18 | 1.18 | 0.52 | 0.96 |
| 25 | 1.62 | Tb 89% | 1.18 | 1.18 | 0.52 | 0.96 |
| 26 | 1.63 | Tb 89% | 1.18 | 1.18 | 0.52 | 0.96 |
| 27 | 1.64 | Tb 89% | 1.21 | 1.21 | 0.88 | 1.10 |
| 28 | 1.64 | Tb 89% | 1.21 | 1.21 | 0.88 | 1.10 |
| 29 | 1.77 | Tb 82% | −0.11 | −0.11 | 1.27 | 0.35 |
| 30 | 1.89 | Tb 83% | 0.22 | 0.22 | 3.28 | 1.24 |
| 31 | 1.89 | Tb 83% | 0.22 | 0.22 | 3.28 | 1.24 |
| 32 | 1.99 | Tb 84% | 0.45 | 0.45 | 4.82 | 1.91 |
| 33 | 2.14 | Tb 96% | 1.38 | 1.38 | 0.12 | 0.96 |
| 34 | 2.14 | Tb 96% | 1.38 | 1.38 | 0.12 | 0.96 |
| 35 | 2.14 | Tb 96% | 1.38 | 1.38 | 0.12 | 0.96 |
| 36 | 2.14 | Tb 96% | 1.38 | 1.38 | 0.12 | 0.96 |
| 37 | 2.14 | Tb 96% | 1.38 | 1.38 | 0.12 | 0.96 |
| 38 | 2.14 | Tb 96% | 1.38 | 1.38 | 0.12 | 0.96 |
| 39 | 2.15 | Tb 96% | 1.38 | 1.38 | 0.12 | 0.96 |
| 40 | 2.15 | Tb 96% | 1.38 | 1.38 | 0.12 | 0.96 |
| 41 | 3.25 | Tb 88% | −0.19 | −0.19 | 1.20 | 0.27 |
| 42 | 3.30 | Tb 88% | −0.05 | −0.05 | 1.61 | 0.50 |
| 43 | 3.31 | Tb 88% | −0.04 | −0.04 | 1.73 | 0.55 |
| 44 | 3.35 | Tb 89% | 0.03 | 0.03 | 2.12 | 0.73 |
| 45 | 4.25 | Tb 95% | 0.00 | 0.00 | 1.25 | 0.41 |
| 46 | 4.26 | Tb 95% | −0.02 | −0.02 | 1.34 | 0.43 |
| 47 | 4.26 | Tb 95% | 0.00 | 0.00 | 1.33 | 0.45 |
| 48 | 4.27 | Tb 95% | 0.02 | 0.02 | 1.38 | 0.48 |
| 49 | 4.90 | Cl 80% | 0.91 | 0.91 | 0.85 | 0.89 |
| 50 | 4.90 | Cl 80% | 0.91 | 0.91 | 0.85 | 0.89 |
| 51 | 4.90 | Cl 80% | 0.91 | 0.91 | 0.85 | 0.89 |
| 52 | 4.90 | Cl 80% | 0.91 | 0.91 | 0.85 | 0.89 |
| 53 | 4.90 | Cl 80% | 0.91 | 0.91 | 0.85 | 0.89 |
| 54 | 4.90 | Cl 80% | 0.91 | 0.91 | 0.85 | 0.89 |
| 55 | 4.91 | Cl 80% | 0.91 | 0.91 | 0.85 | 0.89 |
| 56 | 4.91 | Cl 80% | 0.91 | 0.91 | 0.85 | 0.89 |
| 57 | 4.98 | Cl 81% | 0.95 | 0.95 | 1.48 | 1.13 |
| 58 | 4.98 | Cl 81% | 0.95 | 0.95 | 1.48 | 1.13 |
| 59 | 5.02 | Cl 82% | 0.96 | 0.96 | 1.72 | 1.21 |
| 60 | 5.02 | Cl 82% | 0.96 | 0.96 | 1.72 | 1.21 |
| 61 | 5.02 | Cl 82% | 0.96 | 0.96 | 1.72 | 1.21 |
| 62 | 5.02 | Cl 82% | 0.96 | 0.96 | 1.72 | 1.21 |
| 63 | 5.02 | Cl 82% | 0.96 | 0.96 | 1.72 | 1.21 |
| 64 | 5.02 | Cl 82% | 0.96 | 0.96 | 1.72 | 1.21 |
| 65 | 7.69 | Cl 78% | 0.93 | 0.93 | 0.08 | 0.64 |
| 66 | 7.82 | Cl 79% | 0.73 | 0.73 | 0.08 | 0.52 |
| 67 | 7.83 | Cl 79% | 0.80 | 0.80 | 0.19 | 0.60 |
| 68 | 7.83 | Cl 79% | 0.80 | 0.80 | 0.19 | 0.60 |
| 69 | 8.35 | Cl 82% | 0.93 | 0.93 | 1.35 | 1.07 |
| 70 | 8.36 | Cl 82% | 0.93 | 0.93 | 1.40 | 1.09 |
| 71 | 8.37 | Cl 82% | 0.93 | 0.93 | 1.40 | 1.09 |
| 72 | 8.37 | Cl 82% | 0.93 | 0.93 | 1.40 | 1.09 |
| 73 | 14.09 | H 99% | −2.49 | −2.49 | −0.35 | −1.77 |
| 74 | 14.13 | H 99% | −2.27 | −2.27 | −0.40 | −1.64 |
| 75 | 14.15 | H 99% | −2.34 | −2.34 | −0.51 | −1.73 |
| 76 | 14.16 | H 99% | −2.33 | −2.33 | −0.33 | −1.66 |
| 77 | 16.16 | H 99% | −1.82 | −1.82 | 0.04 | −1.20 |
| 78 | 16.17 | H 99% | −1.90 | −1.90 | 0.01 | −1.26 |
| 79 | 16.20 | H 99% | −1.89 | −1.89 | 0.10 | −1.23 |
| 80 | 16.23 | H 99% | −1.96 | −1.96 | 0.18 | −1.25 |
| 81 | 20.66 | H 99% | −0.79 | −0.79 | −0.01 | −0.53 |
| 82 | 20.69 | H 99% | −0.72 | −0.72 | 0.10 | −0.45 |
| 83 | 20.70 | H 99% | −0.70 | −0.70 | 0.09 | −0.44 |
| 84 | 20.75 | H 99% | −0.71 | −0.71 | 0.12 | −0.43 |
| 85 | 20.84 | H 99% | −0.66 | −0.66 | −0.06 | −0.46 |
| 86 | 20.88 | H 99% | −0.25 | −0.25 | 0.00 | −0.16 |
| 87 | 20.89 | H 99% | 0.63 | 0.63 | 0.08 | 0.45 |
| 88 | 20.90 | H 99% | 2.11 | 2.11 | 0.11 | 1.45 |
| 89 | 20.91 | H 99% | 1.96 | 1.96 | 0.09 | 1.34 |
| 90 | 20.92 | H 99% | 2.09 | 2.09 | 0.07 | 1.42 |
| 91 | 20.93 | H 99% | 0.62 | 0.62 | 0.03 | 0.42 |
| 92 | 20.94 | H 99% | 2.21 | 2.21 | 0.09 | 1.50 |
| 93 | 20.95 | H 99% | 2.61 | 2.61 | 0.11 | 1.78 |
| 94 | 20.96 | H 99% | 2.53 | 2.53 | 0.08 | 1.71 |
| 95 | 20.96 | H 99% | 2.45 | 2.45 | 0.15 | 1.68 |
| 96 | 20.96 | H 99% | 2.45 | 2.45 | 0.15 | 1.68 |
| 97 | 21.92 | H 99% | 2.45 | 2.45 | 0.17 | 1.69 |
| 98 | 21.92 | H 99% | 2.47 | 2.47 | 0.14 | 1.69 |
| 99 | 21.93 | H 99% | 2.45 | 2.45 | 0.16 | 1.69 |
| 100 | 21.93 | H 99% | 2.45 | 2.45 | 0.16 | 1.69 |
| 101 | 21.93 | H 99% | 2.45 | 2.45 | 0.16 | 1.69 |
| 102 | 21.95 | H 99% | 2.45 | 2.45 | 0.16 | 1.69 |
| 103 | 21.95 | H 99% | 2.45 | 2.45 | 0.16 | 1.69 |
| 104 | 21.96 | H 99% | 2.44 | 2.44 | 0.17 | 1.68 |
| 105 | 22.59 | H 100% | 2.13 | 2.13 | 0.17 | 1.48 |
| 106 | 22.60 | H 100% | 2.15 | 2.15 | 0.17 | 1.49 |
| 107 | 22.60 | H 100% | 2.15 | 2.15 | 0.17 | 1.49 |
| 108 | 22.60 | H 100% | 2.15 | 2.15 | 0.17 | 1.49 |
| 109 | 22.61 | H 100% | 2.17 | 2.17 | 0.22 | 1.52 |
| 110 | 22.62 | H 100% | 2.14 | 2.14 | 0.17 | 1.48 |
| 111 | 22.63 | H 100% | 2.14 | 2.14 | 0.17 | 1.48 |
| 112 | 22.63 | H 100% | 2.11 | 2.11 | 0.22 | 1.48 |
| 113 | 25.89 | H 100% | 1.60 | 1.60 | 0.02 | 1.07 |
| 114 | 25.89 | H 100% | 1.60 | 1.60 | 0.02 | 1.07 |
| 115 | 25.89 | H 100% | 1.60 | 1.60 | −0.02 | 1.06 |
| 116 | 25.90 | H 100% | 1.63 | 1.63 | 0.04 | 1.10 |
| 117 | 25.91 | H 100% | 1.62 | 1.62 | 0.02 | 1.09 |
| 118 | 25.91 | H 100% | 1.62 | 1.62 | 0.02 | 1.09 |
| 119 | 25.91 | H 100% | 1.62 | 1.62 | 0.02 | 1.09 |
| 120 | 25.92 | H 100% | 1.65 | 1.65 | 0.04 | 1.11 |
| 121 | 26.46 | H 100% | 1.48 | 1.48 | 0.08 | 1.02 |
| 122 | 26.47 | H 100% | 1.49 | 1.49 | 0.11 | 1.03 |
| 123 | 26.48 | H 100% | 1.47 | 1.47 | 0.05 | 1.00 |
| 124 | 26.48 | H 100% | 1.47 | 1.47 | 0.05 | 1.00 |
| 125 | 26.49 | H 100% | 1.47 | 1.47 | 0.05 | 1.00 |
| 126 | 26.50 | H 100% | 1.48 | 1.48 | 0.08 | 1.01 |
| 127 | 26.50 | H 100% | 1.48 | 1.48 | 0.08 | 1.01 |
| 128 | 26.51 | H 100% | 1.46 | 1.46 | 0.03 | 0.99 |
| 129 | 27.09 | H 100% | 1.36 | 1.36 | 0.07 | 0.93 |
| 130 | 27.09 | H 100% | 1.36 | 1.36 | 0.07 | 0.93 |
| 131 | 27.10 | H 100% | 1.36 | 1.36 | 0.07 | 0.93 |
| 132 | 27.10 | H 100% | 1.36 | 1.36 | 0.07 | 0.93 |
| 133 | 27.11 | H 100% | 1.36 | 1.36 | 0.07 | 0.93 |
| 134 | 27.11 | H 100% | 1.37 | 1.37 | 0.07 | 0.94 |
| 135 | 27.12 | H 100% | 1.35 | 1.35 | 0.05 | 0.92 |
| 136 | 27.12 | H 100% | 1.35 | 1.35 | 0.05 | 0.92 |
| 137 | 31.70 | H 99% | 0.14 | 0.14 | 1.07 | 0.45 |
| 138 | 32.20 | H 99% | 0.13 | 0.13 | 0.98 | 0.42 |
| 139 | 32.23 | H 99% | 0.22 | 0.22 | 1.00 | 0.48 |
| 140 | 32.33 | H 99% | 0.14 | 0.14 | 1.01 | 0.43 |
| 141 | 34.03 | H 100% | 0.41 | 0.41 | 0.77 | 0.53 |
| 142 | 34.05 | H 100% | 0.37 | 0.37 | 0.78 | 0.50 |
| 143 | 34.06 | H 100% | 0.40 | 0.40 | 0.79 | 0.53 |
| 144 | 34.06 | H 100% | 0.40 | 0.40 | 0.81 | 0.53 |
| 145 | 35.94 | H 99% | −0.06 | −0.06 | 0.77 | 0.22 |
| 146 | 36.02 | H 100% | 0.02 | 0.02 | 0.78 | 0.27 |
| 147 | 36.03 | H 100% | 0.04 | 0.04 | 0.79 | 0.29 |
| 148 | 36.06 | H 100% | 0.09 | 0.09 | 0.82 | 0.33 |
| 149 | 36.17 | H 100% | 0.11 | 0.11 | 0.80 | 0.34 |
| 150 | 36.19 | H 100% | 0.02 | 0.02 | 0.84 | 0.29 |
| 151 | 36.22 | H 100% | 0.01 | 0.01 | 0.84 | 0.29 |
| 152 | 36.29 | H 99% | −0.05 | −0.05 | 0.87 | 0.26 |
| 153 | 38.48 | H 100% | 0.04 | 0.04 | 0.75 | 0.28 |
| 154 | 38.51 | H 100% | 0.05 | 0.05 | 0.74 | 0.28 |
| 155 | 38.53 | H 100% | 0.06 | 0.06 | 0.74 | 0.29 |
| 156 | 38.55 | H 100% | 0.02 | 0.02 | 0.77 | 0.27 |
| 157 | 38.81 | H 100% | 0.14 | 0.14 | 0.73 | 0.34 |
| 158 | 38.81 | H 100% | 0.14 | 0.14 | 0.73 | 0.34 |
| 159 | 38.82 | H 100% | 0.14 | 0.14 | 0.76 | 0.35 |
| 160 | 38.84 | H 100% | 0.15 | 0.15 | 0.71 | 0.34 |
| 161 | 40.29 | H 100% | 1.55 | 1.55 | 0.00 | 1.03 |
| 162 | 40.30 | H 100% | 1.55 | 1.55 | 0.00 | 1.03 |
| 163 | 40.30 | H 100% | 1.55 | 1.55 | 0.00 | 1.03 |
| 164 | 40.30 | H 100% | 1.55 | 1.55 | 0.00 | 1.03 |
| 165 | 40.31 | H 100% | 1.55 | 1.55 | 0.00 | 1.03 |
| 166 | 40.31 | H 100% | 1.55 | 1.55 | 0.01 | 1.04 |
| 167 | 40.31 | H 100% | 1.55 | 1.55 | 0.01 | 1.04 |
| 168 | 40.32 | H 100% | 1.55 | 1.55 | 0.01 | 1.04 |
| 169 | 40.32 | H 100% | 1.55 | 1.55 | 0.01 | 1.04 |
| 170 | 40.32 | H 100% | 1.55 | 1.55 | 0.01 | 1.04 |
| 171 | 40.32 | H 100% | 1.55 | 1.55 | 0.01 | 1.04 |
| 172 | 40.32 | H 100% | 1.55 | 1.55 | 0.01 | 1.04 |
| 173 | 40.32 | H 100% | 1.55 | 1.55 | 0.01 | 1.04 |
| 174 | 40.33 | H 100% | 1.55 | 1.55 | 0.01 | 1.04 |
| 175 | 40.33 | H 100% | 1.55 | 1.55 | 0.01 | 1.04 |
| 176 | 40.33 | H 100% | 1.55 | 1.55 | 0.01 | 1.04 |
| 177 | 41.29 | H 100% | 1.65 | 1.65 | 0.02 | 1.11 |
| 178 | 41.29 | H 100% | 1.65 | 1.65 | 0.02 | 1.11 |
| 179 | 41.30 | H 100% | 1.66 | 1.66 | 0.02 | 1.11 |
| 180 | 41.30 | H 100% | 1.66 | 1.66 | 0.02 | 1.11 |
| 181 | 41.30 | H 100% | 1.66 | 1.66 | 0.02 | 1.11 |
| 182 | 41.31 | H 100% | 1.66 | 1.66 | 0.02 | 1.11 |
| 183 | 41.31 | H 100% | 1.66 | 1.66 | 0.02 | 1.11 |
| 184 | 41.32 | H 100% | 1.66 | 1.66 | 0.02 | 1.11 |
| 185 | 41.35 | H 100% | 1.66 | 1.66 | 0.02 | 1.11 |
| 186 | 41.35 | H 100% | 1.66 | 1.66 | 0.01 | 1.11 |
| 187 | 41.36 | H 100% | 1.66 | 1.66 | 0.01 | 1.11 |
| 188 | 41.36 | H 100% | 1.66 | 1.66 | 0.01 | 1.11 |
| 189 | 41.36 | H 100% | 1.66 | 1.66 | 0.01 | 1.11 |
| 190 | 41.36 | H 100% | 1.66 | 1.66 | 0.01 | 1.11 |
| 191 | 41.37 | H 100% | 1.66 | 1.66 | 0.01 | 1.11 |
| 192 | 41.37 | H 100% | 1.65 | 1.65 | −0.01 | 1.10 |

Over the whole mesh, with the branches numbered by frequency at each wave vector:

| Branch | Range (THz) | Mean γ | Its standard deviation | Heat capacity at 300 K (k) | Mostly |
| --- | --- | --- | --- | --- | --- |
| 1 | 6.78i to 2.90 | −0.43 | 5.33 | 0.856 | Tb 74% |
| 2 | 6.77i to 2.91 | −0.28 | 4.80 | 0.856 | Tb 74% |
| 3 | 6.76i to 2.91 | −0.09 | 4.29 | 0.855 | Tb 74% |
| 4 | 6.74i to 2.92 | 0.06 | 4.19 | 0.855 | Tb 75% |
| 5 | 0.38 to 3.05 | 0.50 | 0.41 | 0.987 | Tb 85% |
| 6 | 0.43 to 3.05 | 0.61 | 0.56 | 0.987 | Tb 86% |
| 7 | 0.47 to 3.06 | 0.66 | 0.35 | 0.986 | Tb 86% |
| 8 | 0.50 to 3.06 | 0.76 | 0.56 | 0.986 | Tb 86% |
| 9 | 0.51 to 3.27 | 0.96 | 0.57 | 0.984 | Tb 91% |
| 10 | 0.56 to 3.28 | 1.01 | 0.56 | 0.984 | Tb 91% |
| 11 | 0.58 to 3.28 | 1.07 | 0.63 | 0.984 | Tb 92% |
| 12 | 0.65 to 3.28 | 1.11 | 0.70 | 0.984 | Tb 92% |
| 13 | 0.89 to 3.48 | 0.96 | 0.43 | 0.982 | Tb 90% |
| 14 | 0.92 to 3.48 | 1.00 | 0.44 | 0.982 | Tb 90% |
| 15 | 0.96 to 3.49 | 1.06 | 0.45 | 0.982 | Tb 91% |
| 16 | 0.99 to 3.50 | 1.11 | 0.47 | 0.982 | Tb 91% |
| 17 | 0.99 to 3.65 | 1.06 | 0.24 | 0.981 | Tb 91% |
| 18 | 1.00 to 3.65 | 1.09 | 0.25 | 0.981 | Tb 91% |
| 19 | 1.03 to 3.65 | 1.12 | 0.26 | 0.981 | Tb 91% |
| 20 | 1.06 to 3.65 | 1.15 | 0.27 | 0.980 | Tb 91% |
| 21 | 1.62 to 4.03 | 1.43 | 0.26 | 0.979 | Tb 92% |
| 22 | 1.63 to 4.05 | 1.44 | 0.25 | 0.978 | Tb 93% |
| 23 | 1.64 to 4.05 | 1.46 | 0.24 | 0.978 | Tb 93% |
| 24 | 1.65 to 4.07 | 1.48 | 0.23 | 0.978 | Tb 93% |
| 25 | 1.65 to 4.18 | 0.90 | 0.43 | 0.976 | Tb 90% |
| 26 | 1.66 to 4.18 | 0.92 | 0.43 | 0.976 | Tb 90% |
| 27 | 1.66 to 4.18 | 0.95 | 0.42 | 0.976 | Tb 90% |
| 28 | 1.66 to 4.19 | 0.98 | 0.42 | 0.976 | Tb 90% |
| 29 | 1.82 to 4.48 | 0.81 | 0.37 | 0.971 | Tb 93% |
| 30 | 1.88 to 4.48 | 0.83 | 0.37 | 0.971 | Tb 93% |
| 31 | 1.95 to 4.49 | 0.86 | 0.39 | 0.971 | Tb 93% |
| 32 | 2.01 to 4.49 | 0.88 | 0.40 | 0.971 | Tb 93% |
| 33 | 2.15 to 4.98 | 0.84 | 0.89 | 0.963 | Tb 72% |
| 34 | 2.15 to 4.99 | 0.87 | 0.90 | 0.963 | Tb 73% |
| 35 | 2.15 to 4.99 | 0.89 | 0.91 | 0.963 | Tb 73% |
| 36 | 2.16 to 4.99 | 0.92 | 0.93 | 0.963 | Tb 73% |
| 37 | 2.18 to 5.10 | 1.14 | 0.13 | 0.960 | Tb 69% |
| 38 | 2.18 to 5.13 | 1.17 | 0.14 | 0.960 | Tb 71% |
| 39 | 2.18 to 5.13 | 1.21 | 0.13 | 0.960 | Tb 72% |
| 40 | 2.19 to 5.13 | 1.25 | 0.14 | 0.959 | Tb 74% |
| 41 | 3.26 to 5.17 | 1.19 | 0.28 | 0.957 | Tb 82% |
| 42 | 3.29 to 5.18 | 1.21 | 0.26 | 0.957 | Tb 82% |
| 43 | 3.32 to 5.19 | 1.22 | 0.23 | 0.957 | Tb 81% |
| 44 | 3.33 to 5.19 | 1.24 | 0.21 | 0.957 | Tb 81% |
| 45 | 4.15 to 5.27 | 1.00 | 0.33 | 0.954 | Tb 84% |
| 46 | 4.16 to 5.28 | 1.02 | 0.33 | 0.954 | Tb 85% |
| 47 | 4.16 to 5.28 | 1.04 | 0.34 | 0.954 | Tb 86% |
| 48 | 4.16 to 5.29 | 1.05 | 0.34 | 0.954 | Tb 87% |
| 49 | 4.79 to 5.37 | 1.05 | 0.13 | 0.948 | Cl 53% |
| 50 | 4.79 to 5.38 | 1.09 | 0.11 | 0.948 | Cl 53% |
| 51 | 4.80 to 5.39 | 1.09 | 0.11 | 0.947 | Cl 53% |
| 52 | 4.81 to 5.39 | 1.09 | 0.11 | 0.947 | Cl 53% |
| 53 | 4.93 to 5.42 | 1.24 | 0.07 | 0.946 | Cl 59% |
| 54 | 4.93 to 5.43 | 1.27 | 0.07 | 0.946 | Cl 61% |
| 55 | 4.93 to 5.44 | 1.28 | 0.07 | 0.945 | Cl 61% |
| 56 | 4.93 to 5.44 | 1.29 | 0.08 | 0.945 | Cl 61% |
| 57 | 4.98 to 5.80 | 0.97 | 0.33 | 0.936 | Cl 66% |
| 58 | 5.00 to 5.82 | 1.00 | 0.33 | 0.936 | Cl 67% |
| 59 | 5.02 to 5.83 | 1.01 | 0.32 | 0.936 | Cl 69% |
| 60 | 5.02 to 5.84 | 1.03 | 0.34 | 0.936 | Cl 69% |
| 61 | 5.02 to 5.85 | 1.19 | 0.09 | 0.933 | Cl 72% |
| 62 | 5.04 to 5.88 | 1.25 | 0.10 | 0.932 | Cl 73% |
| 63 | 5.04 to 5.88 | 1.27 | 0.11 | 0.932 | Cl 74% |
| 64 | 5.04 to 5.89 | 1.29 | 0.12 | 0.932 | Cl 74% |
| 65 | 5.83 to 7.70 | 0.60 | 0.80 | 0.903 | Cl 78% |
| 66 | 5.88 to 7.78 | 0.65 | 0.82 | 0.903 | Cl 78% |
| 67 | 5.90 to 7.82 | 0.67 | 0.80 | 0.903 | Cl 79% |
| 68 | 5.92 to 7.83 | 0.68 | 0.80 | 0.903 | Cl 79% |
| 69 | 6.98 to 8.34 | 1.06 | 0.57 | 0.889 | Cl 84% |
| 70 | 6.99 to 8.35 | 1.07 | 0.60 | 0.889 | Cl 84% |
| 71 | 6.99 to 8.36 | 1.06 | 0.63 | 0.889 | Cl 84% |
| 72 | 6.99 to 8.36 | 1.07 | 0.62 | 0.888 | Cl 84% |
| 73 | 7.02 to 14.08 | −1.03 | 1.50 | 0.814 | H 69% |
| 74 | 7.04 to 14.11 | −1.00 | 1.52 | 0.813 | H 69% |
| 75 | 7.04 to 14.13 | −1.02 | 1.52 | 0.813 | H 69% |
| 76 | 7.04 to 14.14 | −1.02 | 1.51 | 0.812 | H 69% |
| 77 | 7.95 to 16.13 | −1.35 | 0.33 | 0.733 | H 98% |
| 78 | 7.96 to 16.15 | −1.34 | 0.33 | 0.733 | H 98% |
| 79 | 7.99 to 16.18 | −1.34 | 0.34 | 0.733 | H 98% |
| 80 | 8.00 to 16.20 | −1.33 | 0.30 | 0.732 | H 98% |
| 81 | 15.60 to 20.59 | −0.19 | 0.12 | 0.523 | H 99% |
| 82 | 15.61 to 20.62 | −0.19 | 0.12 | 0.522 | H 99% |
| 83 | 15.62 to 20.65 | −0.19 | 0.12 | 0.522 | H 99% |
| 84 | 15.62 to 20.67 | −0.19 | 0.13 | 0.521 | H 99% |
| 85 | 16.32 to 20.79 | −0.33 | 0.08 | 0.514 | H 99% |
| 86 | 16.33 to 20.82 | −0.33 | 0.07 | 0.514 | H 99% |
| 87 | 16.33 to 20.86 | −0.33 | 0.06 | 0.513 | H 99% |
| 88 | 16.34 to 20.88 | −0.33 | 0.06 | 0.513 | H 99% |
| 89 | 20.40 to 20.98 | 1.48 | 0.23 | 0.428 | H 100% |
| 90 | 20.40 to 20.99 | 1.48 | 0.23 | 0.428 | H 100% |
| 91 | 20.41 to 21.00 | 1.48 | 0.23 | 0.428 | H 100% |
| 92 | 20.42 to 21.00 | 1.47 | 0.23 | 0.427 | H 100% |
| 93 | 21.15 to 23.96 | 1.36 | 0.22 | 0.372 | H 100% |
| 94 | 21.16 to 23.97 | 1.36 | 0.22 | 0.372 | H 100% |
| 95 | 21.18 to 23.97 | 1.36 | 0.22 | 0.371 | H 100% |
| 96 | 21.19 to 23.98 | 1.36 | 0.22 | 0.371 | H 100% |
| 97 | 21.92 to 24.95 | 1.31 | 0.15 | 0.348 | H 100% |
| 98 | 21.93 to 24.95 | 1.31 | 0.15 | 0.348 | H 100% |
| 99 | 21.94 to 24.96 | 1.31 | 0.15 | 0.348 | H 100% |
| 100 | 21.94 to 24.97 | 1.31 | 0.15 | 0.348 | H 100% |
| 101 | 22.09 to 25.41 | 1.08 | 0.10 | 0.309 | H 100% |
| 102 | 22.09 to 25.41 | 1.08 | 0.10 | 0.309 | H 100% |
| 103 | 22.10 to 25.42 | 1.08 | 0.10 | 0.308 | H 100% |
| 104 | 22.11 to 25.43 | 1.08 | 0.10 | 0.308 | H 100% |
| 105 | 22.60 to 25.86 | 1.02 | 0.10 | 0.298 | H 100% |
| 106 | 22.60 to 25.87 | 1.02 | 0.10 | 0.297 | H 100% |
| 107 | 22.61 to 25.88 | 1.01 | 0.10 | 0.297 | H 100% |
| 108 | 22.62 to 25.88 | 1.01 | 0.10 | 0.297 | H 100% |
| 109 | 22.70 to 26.26 | 0.97 | 0.11 | 0.290 | H 100% |
| 110 | 22.71 to 26.26 | 0.97 | 0.11 | 0.290 | H 100% |
| 111 | 22.72 to 26.27 | 0.97 | 0.11 | 0.289 | H 100% |
| 112 | 22.73 to 26.28 | 0.97 | 0.11 | 0.289 | H 100% |
| 113 | 25.90 to 27.76 | 0.93 | 0.05 | 0.255 | H 100% |
| 114 | 25.91 to 27.77 | 0.93 | 0.05 | 0.255 | H 100% |
| 115 | 25.92 to 27.78 | 0.93 | 0.05 | 0.255 | H 100% |
| 116 | 25.93 to 27.78 | 0.93 | 0.05 | 0.255 | H 100% |
| 117 | 25.94 to 28.10 | 0.97 | 0.08 | 0.248 | H 100% |
| 118 | 25.95 to 28.11 | 0.97 | 0.08 | 0.248 | H 100% |
| 119 | 25.95 to 28.12 | 0.97 | 0.08 | 0.248 | H 100% |
| 120 | 25.96 to 28.12 | 0.96 | 0.08 | 0.248 | H 100% |
| 121 | 26.48 to 28.42 | 0.95 | 0.09 | 0.245 | H 100% |
| 122 | 26.50 to 28.43 | 0.95 | 0.09 | 0.245 | H 100% |
| 123 | 26.50 to 28.44 | 0.95 | 0.09 | 0.244 | H 100% |
| 124 | 26.50 to 28.45 | 0.95 | 0.09 | 0.244 | H 100% |
| 125 | 26.51 to 29.42 | 0.79 | 0.08 | 0.223 | H 100% |
| 126 | 26.51 to 29.42 | 0.78 | 0.08 | 0.222 | H 100% |
| 127 | 26.52 to 29.43 | 0.78 | 0.09 | 0.222 | H 100% |
| 128 | 26.53 to 29.44 | 0.79 | 0.08 | 0.222 | H 100% |
| 129 | 27.05 to 30.17 | 0.78 | 0.08 | 0.213 | H 100% |
| 130 | 27.06 to 30.18 | 0.77 | 0.07 | 0.213 | H 100% |
| 131 | 27.06 to 30.18 | 0.77 | 0.07 | 0.213 | H 100% |
| 132 | 27.07 to 30.19 | 0.77 | 0.07 | 0.212 | H 100% |
| 133 | 27.11 to 30.41 | 0.77 | 0.08 | 0.209 | H 100% |
| 134 | 27.12 to 30.42 | 0.77 | 0.08 | 0.209 | H 100% |
| 135 | 27.13 to 30.42 | 0.77 | 0.08 | 0.209 | H 100% |
| 136 | 27.13 to 30.43 | 0.77 | 0.08 | 0.209 | H 100% |
| 137 | 31.74 to 32.46 | 0.55 | 0.03 | 0.159 | H 100% |
| 138 | 31.78 to 32.46 | 0.55 | 0.03 | 0.158 | H 100% |
| 139 | 31.82 to 32.47 | 0.55 | 0.03 | 0.158 | H 100% |
| 140 | 31.85 to 32.48 | 0.55 | 0.03 | 0.158 | H 100% |
| 141 | 32.64 to 34.03 | 0.54 | 0.02 | 0.138 | H 100% |
| 142 | 32.65 to 34.04 | 0.54 | 0.02 | 0.138 | H 100% |
| 143 | 32.65 to 34.05 | 0.54 | 0.02 | 0.138 | H 100% |
| 144 | 32.66 to 34.06 | 0.54 | 0.01 | 0.138 | H 100% |
| 145 | 34.53 to 35.90 | 0.38 | 0.03 | 0.120 | H 100% |
| 146 | 34.53 to 35.96 | 0.38 | 0.03 | 0.120 | H 100% |
| 147 | 34.54 to 36.03 | 0.38 | 0.03 | 0.119 | H 100% |
| 148 | 34.55 to 36.05 | 0.38 | 0.02 | 0.119 | H 100% |
| 149 | 35.01 to 36.15 | 0.37 | 0.01 | 0.112 | H 100% |
| 150 | 35.02 to 36.17 | 0.37 | 0.01 | 0.112 | H 100% |
| 151 | 35.02 to 36.19 | 0.37 | 0.01 | 0.112 | H 100% |
| 152 | 35.03 to 36.24 | 0.37 | 0.01 | 0.111 | H 100% |
| 153 | 37.30 to 38.44 | 0.41 | 0.02 | 0.090 | H 100% |
| 154 | 37.30 to 38.46 | 0.41 | 0.02 | 0.090 | H 100% |
| 155 | 37.31 to 38.49 | 0.41 | 0.02 | 0.089 | H 100% |
| 156 | 37.31 to 38.51 | 0.41 | 0.02 | 0.089 | H 100% |
| 157 | 37.75 to 38.79 | 0.36 | 0.01 | 0.083 | H 100% |
| 158 | 37.76 to 38.80 | 0.36 | 0.01 | 0.083 | H 100% |
| 159 | 37.76 to 38.80 | 0.36 | 0.01 | 0.083 | H 100% |
| 160 | 37.77 to 38.81 | 0.36 | 0.01 | 0.083 | H 100% |
| 161 | 39.89 to 40.30 | 1.06 | 0.01 | 0.068 | H 100% |
| 162 | 39.89 to 40.30 | 1.06 | 0.01 | 0.068 | H 100% |
| 163 | 39.90 to 40.31 | 1.06 | 0.01 | 0.068 | H 100% |
| 164 | 39.90 to 40.31 | 1.06 | 0.01 | 0.068 | H 100% |
| 165 | 39.91 to 40.31 | 1.06 | 0.01 | 0.068 | H 100% |
| 166 | 39.91 to 40.31 | 1.06 | 0.01 | 0.067 | H 100% |
| 167 | 39.92 to 40.32 | 1.06 | 0.01 | 0.067 | H 100% |
| 168 | 39.93 to 40.32 | 1.06 | 0.01 | 0.067 | H 100% |
| 169 | 40.34 to 41.47 | 1.10 | 0.06 | 0.060 | H 100% |
| 170 | 40.35 to 41.48 | 1.10 | 0.05 | 0.060 | H 100% |
| 171 | 40.35 to 41.48 | 1.10 | 0.06 | 0.060 | H 100% |
| 172 | 40.35 to 41.48 | 1.10 | 0.06 | 0.060 | H 100% |
| 173 | 40.36 to 41.49 | 1.09 | 0.05 | 0.059 | H 100% |
| 174 | 40.37 to 41.50 | 1.09 | 0.05 | 0.059 | H 100% |
| 175 | 40.37 to 41.50 | 1.09 | 0.05 | 0.059 | H 100% |
| 176 | 40.38 to 41.51 | 1.09 | 0.05 | 0.059 | H 100% |
| 177 | 41.25 to 41.78 | 0.97 | 0.06 | 0.057 | H 100% |
| 178 | 41.25 to 41.79 | 0.97 | 0.06 | 0.057 | H 100% |
| 179 | 41.26 to 41.79 | 0.97 | 0.06 | 0.057 | H 100% |
| 180 | 41.26 to 41.80 | 0.97 | 0.06 | 0.057 | H 100% |
| 181 | 41.31 to 41.82 | 0.97 | 0.06 | 0.057 | H 100% |
| 182 | 41.31 to 41.83 | 0.97 | 0.06 | 0.057 | H 100% |
| 183 | 41.31 to 41.83 | 0.97 | 0.06 | 0.057 | H 100% |
| 184 | 41.32 to 41.84 | 0.97 | 0.06 | 0.057 | H 100% |
| 185 | 41.36 to 43.06 | 1.01 | 0.02 | 0.050 | H 100% |
| 186 | 41.36 to 43.07 | 1.01 | 0.02 | 0.050 | H 100% |
| 187 | 41.36 to 43.07 | 1.01 | 0.02 | 0.050 | H 100% |
| 188 | 41.36 to 43.08 | 1.01 | 0.02 | 0.050 | H 100% |
| 189 | 41.40 to 43.36 | 1.02 | 0.02 | 0.049 | H 100% |
| 190 | 41.41 to 43.37 | 1.02 | 0.02 | 0.049 | H 100% |
| 191 | 41.41 to 43.37 | 1.02 | 0.02 | 0.049 | H 100% |
| 192 | 41.42 to 43.38 | 1.02 | 0.02 | 0.049 | H 100% |

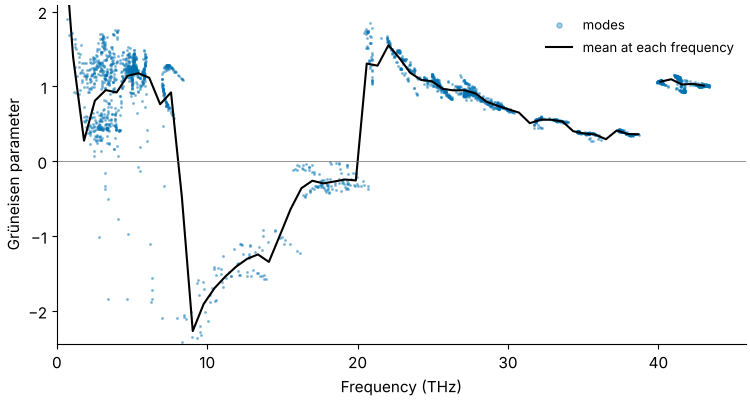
The volume Grüneisen parameters of 2,500 modes of S4 picked at random from the mesh, of which 23 lie outside the plot. A positive one softens as the crystal swells. Modes with a negative one hold 11.1% of the heat capacity at 300 K.

#### Expansion to first order

Warming at a fixed cell builds up a thermal pressure, positive in compression, whose slope with temperature is Σ c·γᵢ/V over the modes, where c is a mode's heat capacity. Letting the cell yield turns that into α = S·Σ c·γ/V. At 300 K, Cv = 1.5176 k per atom and V = 11.934 Å³ per atom, so Cv/V = 1.7558 MPa/K.

| Direction | γ, weighted by heat capacity | Thermal pressure's slope (MPa/K) | α (10⁻⁶/K) |
| --- | --- | --- | --- |
| xx | 0.923 | 1.621 | 6.79 |
| yy | 0.923 | 1.621 | 6.79 |
| zz | 0.525 | 0.922 | 12.35 |
| yz | 0.000 | 0.000 | 0.00 |
| xz | 0.000 | 0.000 | 0.00 |
| xy | 0.000 | 0.000 | 0.00 |

The first three add up to a volume coefficient of 25.9×10⁻⁶/K, and the shears are engineering strains. The tensor's principal values are 6.8, 6.8, 12.4×10⁻⁶/K. Zero-point motion alone swells the static cell by 2.14% in volume. The heat capacity at constant pressure adds T·V·α·C·α, which is 0.0087 k per atom at 300 K.

| T (K) | γ = αBV/Cv | α along a (10⁻⁶/K) | along b | along c | α volume | Volume over the static one (%) | Cp (J/(K mol of atoms)) |
| --- | --- | --- | --- | --- | --- | --- | --- |
| 30 | 0.884 | 0.54 | 0.54 | 2.07 | 3.14 | 2.146 | 1.149 |
| 40 | 0.816 | 1.19 | 1.19 | 3.07 | 5.45 | 2.150 | 2.158 |
| 50 | 0.798 | 1.89 | 1.89 | 4.09 | 7.88 | 2.157 | 3.189 |
| 75 | 0.787 | 3.31 | 3.31 | 6.35 | 12.96 | 2.183 | 5.321 |
| 100 | 0.775 | 4.12 | 4.12 | 7.96 | 16.19 | 2.220 | 6.759 |
| 125 | 0.758 | 4.56 | 4.56 | 9.06 | 18.18 | 2.263 | 7.761 |
| 150 | 0.740 | 4.85 | 4.85 | 9.83 | 19.53 | 2.310 | 8.547 |
| 200 | 0.707 | 5.39 | 5.39 | 10.86 | 21.64 | 2.413 | 9.923 |
| 250 | 0.682 | 6.04 | 6.04 | 11.65 | 23.73 | 2.527 | 11.295 |
| 300 | 0.664 | 6.79 | 6.79 | 12.35 | 25.94 | 2.651 | 12.690 |
| 350 | 0.652 | 7.57 | 7.57 | 13.00 | 28.14 | 2.786 | 14.051 |
| 400 | 0.643 | 8.32 | 8.32 | 13.59 | 30.23 | 2.932 | 15.323 |
| 450 | 0.636 | 9.01 | 9.01 | 14.11 | 32.13 | 3.088 | 16.477 |
| 500 | 0.632 | 9.63 | 9.63 | 14.56 | 33.81 | 3.253 | 17.505 |
| 600 | 0.625 | 10.65 | 10.65 | 15.28 | 36.58 | 3.606 | 19.203 |
| 700 | 0.621 | 11.43 | 11.43 | 15.80 | 38.66 | 3.982 | 20.504 |
| 800 | 0.619 | 12.02 | 12.02 | 16.18 | 40.22 | 4.377 | 21.507 |
| 900 | 0.617 | 12.48 | 12.48 | 16.46 | 41.41 | 4.786 | 22.292 |
| 1000 | 0.615 | 12.82 | 12.82 | 16.68 | 42.33 | 5.205 | 22.920 |

Under 30 K the mesh is too coarse for the few modes that count.

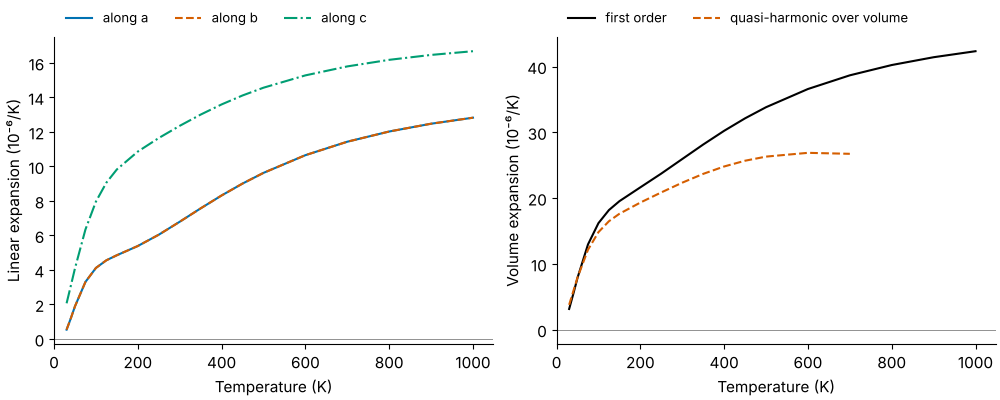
The coefficients of thermal expansion of S4, along the conventional cell's axes to first order (left) and of its volume (right). The quasi-harmonic curve ends where its least free energy leaves the volumes in the fit, or at 1,000 K.

#### The quasi-harmonic approximation over volume

At each of these volumes the cell's shape and the atoms were relaxed in the static potential, and the phonons were calculated again. Energies are in meV per atom, the static one being measured from the static minimum.

| Change (%) | Volume (Å³/atom) | Static energy | Static pressure (GPa) | Lowest mode (THz) | Mean (THz) | Phonons' free energy at 0 K | 300 K | 600 K | 900 K | In the fit |
| --- | --- | --- | --- | --- | --- | --- | --- | --- | --- | --- |
| −3.5 | 11.516 | 2.42 | 1.997 | 7.39i | 21.077 | 130.85 | 107.98 | 44.32 | −48.60 | yes |
| −2.0 | 11.695 | 0.74 | 1.039 | 7.09i | 20.852 | 129.44 | 106.23 | 41.92 | −51.81 | yes |
| −1.0 | 11.815 | 0.18 | 0.484 | 6.93i | 20.716 | 128.59 | 105.18 | 40.48 | −53.73 | yes |
| 0.0 | 11.934 | 0.00 | 0.000 | 6.79i | 20.594 | 127.83 | 104.25 | 39.22 | −55.40 | yes |
| 1.0 | 12.053 | 0.16 | −0.411 | 6.66i | 20.488 | 127.17 | 103.42 | 38.08 | −56.92 | yes |
| 2.0 | 12.173 | 0.59 | −0.739 | 6.54i | 20.399 | 126.61 | 102.68 | 37.02 | −58.37 | yes |
| 3.5 | 12.352 | 1.61 | −1.051 | 6.46i | 20.311 | 126.06 | 101.92 | 35.91 | −59.90 | yes |
| 5.0 | 12.531 | 2.24 | −0.158 | 6.75i | 20.550 | 127.56 | 103.86 | 38.66 | −56.16 | no |
| 7.0 | 12.769 | 2.39 | −0.071 | 6.77i | 20.573 | 127.70 | 104.04 | 38.90 | −55.85 | no |
| 9.5 | 13.068 | 2.49 | −0.034 | 6.80i | 20.583 | 127.76 | 104.12 | 39.00 | −55.71 | no |

Modes that are imaginary or under 0.1 THz are left out of the sums, and take their entropy with them. So the fit uses the longest run of volumes round the static one in which a real lowest mode keeps a third of its frequency, the share that is left out changes by under 0.05%, the cell relaxed, and the results lie on smooth curves.

The static energy is fitted by a third-order Birch–Murnaghan curve, which gives the calculated pressures within 0.05 GPa, and the phonons' free energy by a parabola, which misses it at 300 K by at most 0.048 meV per atom. Their sum F is least at the equilibrium volume. There B = V·∂²F/∂V², α = (∂s/∂V)/B with s the entropy, and Cp = Cv + T·V·B·α².

| T (K) | Volume (Å³/atom) | B (GPa) | α volume (10⁻⁶/K) | The same to first order | Cp (J/(K mol of atoms)) |
| --- | --- | --- | --- | --- | --- |
| 0 | 12.1527 | 45.1 | 0.0 | 0.0 | 0.000 |
| 50 | 12.1548 | 45.0 | 7.9 | 7.9 | 3.256 |
| 75 | 12.1578 | 44.9 | 12.1 | 13.0 | 5.390 |
| 100 | 12.1619 | 44.8 | 14.8 | 16.2 | 6.815 |
| 125 | 12.1667 | 44.7 | 16.5 | 18.2 | 7.806 |
| 150 | 12.1720 | 44.6 | 17.6 | 19.5 | 8.587 |
| 200 | 12.1832 | 44.4 | 19.3 | 21.6 | 9.966 |
| 250 | 12.1956 | 44.3 | 20.9 | 23.7 | 11.350 |
| 300 | 12.2087 | 44.1 | 22.3 | 25.9 | 12.754 |
| 350 | 12.2227 | 44.0 | 23.7 | 28.1 | 14.115 |
| 400 | 12.2375 | 43.9 | 24.8 | 30.2 | 15.378 |
| 450 | 12.2530 | 43.9 | 25.7 | 32.1 | 16.516 |
| 500 | 12.2689 | 43.9 | 26.3 | 33.8 | 17.519 |
| 600 | 12.3017 | 44.1 | 26.9 | 36.6 | 19.151 |
| 700 | 12.3349 | 44.4 | 26.7 | 38.7 | 20.370 |

By 800 K the least free energy has left the volumes in the fit, and no value is given.

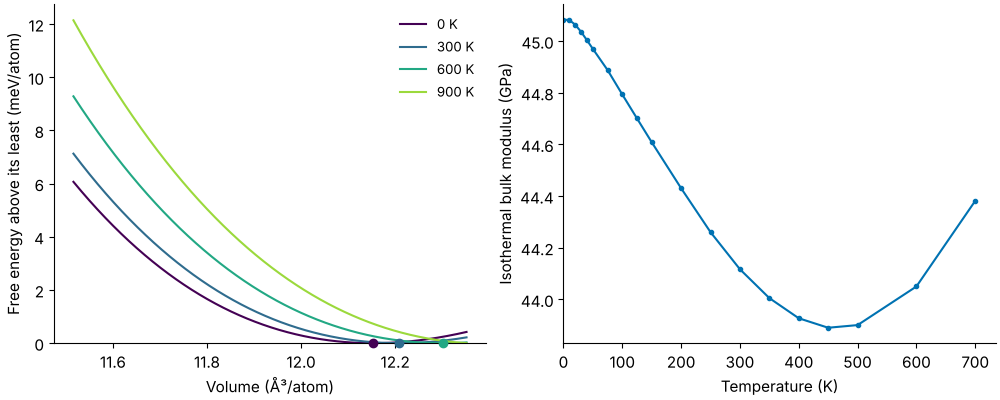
The fitted quasi-harmonic free energy of S4 against volume, each curve measured from its own lowest value, with a dot on each minimum that lies inside the range (left). The bulk modulus is the curvature at the minimum (right).

#### Error bars

The first-order calculation was repeated with a supercell of 1792 atoms, a mesh of 12×12×2 and strains of ±1.0%. Its lowest mode is 6.54i THz. At 300 K the two runs give the following.

| Run | α along a (10⁻⁶/K) | along b | along c | α volume | γ = αBV/Cv | Static B (GPa) | Cp (J/(K mol of atoms)) | Entropy (J/(K mol of atoms)) |
| --- | --- | --- | --- | --- | --- | --- | --- | --- |
| Main | 6.79 | 6.79 | 12.35 | 25.94 | 0.66 | 44.94 | 12.69 | 15.20 |
| Repeated | 6.95 | 6.95 | 12.63 | 26.54 | 0.68 | 44.91 | 12.69 | 15.19 |

The fit over volume was repeated without an outer volume.

| Fit | B (GPa) | α volume (10⁻⁶/K) |
| --- | --- | --- |
| All volumes | 44.12 | 22.34 |
| Without the smallest | 44.39 | 22.66 |

| Value | Source | Arithmetic | Change |
| --- | --- | --- | --- |
| Volume expansion, first order (10⁻⁶/K) | supercell, mesh and strain | 26.54 − 25.94 | 0.60 |
| Volume expansion, first order (10⁻⁶/K) | the two theories | 22.34 − 25.94 | −3.60 |
| Volume expansion, quasi-harmonic over volume (10⁻⁶/K) | the two theories | 25.94 − 22.34 | 3.60 |
| Volume expansion, quasi-harmonic over volume (10⁻⁶/K) | the fit's range | 22.66 − 22.34 | 0.32 |
| Grüneisen parameter, αBV/Cv | supercell, mesh and strain | 0.68 − 0.66 | 0.02 |
| Grüneisen parameter, αBV/Cv | the two theories | −3.60 × 0.0256, which is BV/Cv in 10⁶ K | −0.09 |
| Cp (J/(K mol of atoms)) | supercell, mesh and strain | 12.69 − 12.69 | 0.00 |
| Cp (J/(K mol of atoms)) | the expansion's bar | 2 × 3.65/25.94 × 0.07, which is Cp − Cv | 0.02 |
| Vibrational entropy (J/(K mol of atoms)) | supercell, mesh and strain | 15.19 − 15.20 | −0.01 |
| Static bulk modulus (GPa) | supercell, mesh and strain | 44.91 − 44.94 | −0.03 |
| Bulk modulus, quasi-harmonic over volume (GPa) | the fit's range | 44.39 − 44.12 | 0.27 |

A value's bar is the root of the sum of the squares of its changes, and at least one in the last place that is printed.

### The polymorph's values

| At 300 K | Value | Error bar | The bar covers |
| --- | --- | --- | --- |
| Volume expansion, first order (10⁻⁶/K) | 25.9 | ±3.6 | supercell, mesh and strain; the two theories |
| Volume expansion, quasi-harmonic over volume (10⁻⁶/K) | 22.3 | ±3.6 | the two theories; the fit's range |
| Grüneisen parameter, αBV/Cv | 0.66 | ±0.09 | supercell, mesh and strain; the two theories |
| Cp (J/(K mol of atoms)) | 12.69 | ±0.02 | supercell, mesh and strain; the expansion's bar |
| Vibrational entropy (J/(K mol of atoms)) | 15.20 | ±0.01 | supercell, mesh and strain |
| Static bulk modulus (GPa) | 44.9 | ±0.1 | supercell, mesh and strain |
| Bulk modulus, quasi-harmonic over volume (GPa) | 44.1 | ±0.3 | the fit's range |
| Cp (J/(g K)) | 0.283 | ±0.001 | supercell, mesh and strain; the expansion's bar |
| Debye temperature of the hot limit, from the mean square frequency (K) | 1566 | not calculated | nothing |

The linear expansion of S4 at 300 K, to first order and in 10⁻⁶/K, is:

| Run | Along a | Along b | Along c | Least principal value | Middle | Greatest |
| --- | --- | --- | --- | --- | --- | --- |
| Main | 6.8 | 6.8 | 12.4 | 6.8 | 6.8 | 12.4 |
| Repeated with other settings | 7.0 | 7.0 | 12.6 | 7.0 | 7.0 | 12.6 |

As a test, six supercells were drawn from the harmonic phonons' own distribution of displacements, with zero-point motion. This is the rms force that the harmonic constants miss in them, as a share of the whole, at the first of 100, 300 and 600 K where it passes 40%. The test's supercell is smaller than the phonons', and has harmonic constants of its own. A large share need not shift an element's mean frequency much.

| T (K) | All atoms of S4 | H | Cl | Tb |
| --- | --- | --- | --- | --- |
| 100 | 31% | 26% | 18% | 41% |

No bar covers anharmonicity beyond the quasi-harmonic level or the functional's error. With the force constants interpolated between the supercell's own wave vectors, S4 has imaginary modes down to 6.96i THz, which are left out of any sum that meets them. At q = (−1/3, 1/3, −1/3) in the conventional cell's reciprocal axes, interpolation gives 6.96i THz, and a supercell that holds that wave vector gives 6.91i THz. So the structure may distort when cold, and values that hang on the lowest modes are unsure. For Tb in S4 41% of the rms force isn't harmonic at 100 K, so that element's motion is rough from there. No separate long-range electric term is added to the phonons, so the splitting of longitudinal from transverse optical modes is missing at Γ and rough near it. Values above room temperature assume that the phase survives.

The route over volume fits a parabola to the phonons' free energy and entropy. On the same volumes, other polynomials give:

| T (K) | Fit | Volume expansion (10⁻⁶/K) | Bulk modulus (GPa) |
| --- | --- | --- | --- |
| 300 | Parabola, as above | 22.3 | 44.1 |
| 300 | Cubic | 20.6 | 48.7 |
| 300 | Quartic | 19.7 | 52.3 |

So these quasi-harmonic values hang on the fit's order, which no bar covers. The higher orders also follow the noise more, so they don't replace the parabola's.

## Thermal conductivity of the lattice of polymorph S4

The phonons here are calculated in the learned interatomic potential that was used for the structure search.

Phonons carry heat in two ways. Each mode travels as a particle until it is scattered, which gives κ = Σ c·v·v·τ/V from its heat capacity c, group velocity v and lifetime τ. Where branches lie closer together than their widths, heat also passes between them like a wave. That second part, the coherence, comes from the terms of the Green–Kubo formula that join two different branches at one wave vector, each weighted by a Lorentzian of their difference in frequency with the sum of their widths. It is negligible in simple crystals, but its share grows with temperature, and it can dominate in large or soft cells. Both need the modes' widths, and so the cubic part of the energy.

### Polymorph S4

The structure (64 atoms in the primitive cell) is at rest in the potential, and its harmonic constants come from a supercell of 3392 atoms.

#### How anharmonic it is

Six supercells were drawn at each temperature from the harmonic phonons' own distribution of displacements, with zero-point motion and without modes under 0.3 THz. The measure is the rms of the force that the harmonic constants miss, over the rms of the whole force. The test's supercell is smaller than the phonons', and has harmonic constants of its own. Perturbation theory is taken here to be rough where that passes 0.4.

| T (K) | All atoms | H | Cl | Tb |
| --- | --- | --- | --- | --- |
| 100 | 0.313 | 0.261 | 0.181 | 0.413 |
| 300 | 0.324 | 0.290 | 0.233 | 0.380 |
| 600 | 0.381 | 0.367 | 0.309 | 0.405 |

#### Third-order force constants

Each atom of the primitive cell was moved by ±0.03 Å along each axis, together with each atom within 5.10 Å of it, in a supercell of 640 atoms. That took 112,608 supercells. From the force F on a third atom, Φ = −[F(+,+) − F(+,−) − F(−,+) + F(−,−)]/(4h²), where h is the step. The constants were kept for the 88,840 ordered sets of three atoms, the first in the primitive cell, that all lie within that range of one another. They should not depend on the order of the three, and averaging over the orders changed them by 1.39%. They should also sum to zero over any one atom, since moving the whole crystal costs nothing. The cut-off breaks that rule slightly, and restoring it changed them by 1.44%.

#### Widths

A mode decays into two others, or merges with one, at a rate given by the golden rule, and its width is that rate over 2π. The sum runs over a mesh of 75 wave vectors, of which 12 are distinct, with tetrahedra for the conservation of energy. Natural isotopes add a width that doesn't depend on temperature. Widths here are full widths in THz, and a lifetime is τ = 1/(2π × width). These are the optical modes at Γ. The rule fails for a mode that is wider than its frequency, and overstates the isotopes' width in a flat branch. Modes within 0.005 THz, as those are that symmetry makes equal, share their mean width. No separate long-range electric term is added to the phonons, so the splitting of longitudinal from transverse optical modes is missing at Γ and rough near it.

| Mode | THz | Width at 100 K | 300 K | 600 K | From isotopes | Lifetime at 300 K (ps) |
| --- | --- | --- | --- | --- | --- | --- |
| 4 | 0.22 | 0.0006 | 0.0018 | 0.0036 | 0.0000 | 88.1 |
| 5 | 0.22 | 0.0006 | 0.0018 | 0.0036 | 0.0000 | 88.1 |
| 6 | 0.23 | 0.0005 | 0.0014 | 0.0028 | 0.0000 | 114 |
| 7 | 0.23 | 0.0005 | 0.0014 | 0.0028 | 0.0000 | 114 |
| 8 | 0.34 | 0.0011 | 0.0034 | 0.0068 | 0.0000 | 47.0 |
| 9 | 0.34 | 0.0011 | 0.0034 | 0.0068 | 0.0000 | 47.0 |
| 10 | 0.46 | 0.0010 | 0.0029 | 0.0059 | 0.0000 | 54.1 |
| 11 | 0.47 | 0.0010 | 0.0031 | 0.0062 | 0.0000 | 52.1 |
| 12 | 0.69 | 0.0035 | 0.0111 | 0.0225 | 0.0000 | 14.3 |
| 13 | 0.85 | 0.0003 | 0.0013 | 0.0028 | 0.0000 | 124 |
| 14 | 0.85 | 0.0003 | 0.0013 | 0.0028 | 0.0000 | 124 |
| 15 | 0.91 | 0.0006 | 0.0022 | 0.0047 | 0.0000 | 72.0 |
| 16 | 0.91 | 0.0006 | 0.0022 | 0.0047 | 0.0000 | 72.0 |
| 17 | 0.91 | 0.0006 | 0.0022 | 0.0047 | 0.0000 | 72.0 |
| 18 | 0.91 | 0.0006 | 0.0022 | 0.0047 | 0.0000 | 72.0 |
| 19 | 0.96 | 0.0007 | 0.0025 | 0.0054 | 0.0000 | 62.8 |
| 20 | 0.96 | 0.0007 | 0.0025 | 0.0054 | 0.0000 | 62.8 |
| 21 | 1.60 | 0.0011 | 0.0048 | 0.0126 | 0.0000 | 32.8 |
| 22 | 1.60 | 0.0011 | 0.0048 | 0.0126 | 0.0000 | 32.8 |
| 23 | 1.62 | 0.0012 | 0.0053 | 0.0135 | 0.0000 | 29.8 |
| 24 | 1.62 | 0.0012 | 0.0053 | 0.0135 | 0.0000 | 29.8 |
| 25 | 1.62 | 0.0012 | 0.0053 | 0.0135 | 0.0000 | 29.8 |
| 26 | 1.62 | 0.0012 | 0.0053 | 0.0135 | 0.0000 | 29.8 |
| 27 | 1.64 | 0.0013 | 0.0055 | 0.0138 | 0.0000 | 28.9 |
| 28 | 1.64 | 0.0013 | 0.0055 | 0.0138 | 0.0000 | 28.9 |
| 29 | 1.77 | 0.0004 | 0.0015 | 0.0032 | 0.0000 | 105 |
| 30 | 1.89 | 0.0014 | 0.0048 | 0.0100 | 0.0000 | 33.0 |
| 31 | 1.89 | 0.0014 | 0.0048 | 0.0100 | 0.0000 | 33.0 |
| 32 | 1.99 | 0.0026 | 0.0087 | 0.0179 | 0.0000 | 18.2 |
| 33 | 2.14 | 0.0017 | 0.0072 | 0.0182 | 0.0000 | 22.0 |
| 34 | 2.14 | 0.0017 | 0.0072 | 0.0182 | 0.0000 | 22.0 |
| 35 | 2.14 | 0.0017 | 0.0072 | 0.0182 | 0.0000 | 22.0 |
| 36 | 2.14 | 0.0017 | 0.0072 | 0.0182 | 0.0000 | 22.0 |
| 37 | 2.14 | 0.0017 | 0.0072 | 0.0182 | 0.0000 | 22.0 |
| 38 | 2.14 | 0.0017 | 0.0072 | 0.0182 | 0.0000 | 22.0 |
| 39 | 2.14 | 0.0017 | 0.0072 | 0.0182 | 0.0000 | 22.0 |
| 40 | 2.14 | 0.0017 | 0.0072 | 0.0182 | 0.0000 | 22.0 |
| 41 | 3.25 | 0.0012 | 0.0057 | 0.0188 | 0.0000 | 27.5 |
| 42 | 3.30 | 0.0015 | 0.0065 | 0.0197 | 0.0000 | 24.3 |
| 43 | 3.31 | 0.0015 | 0.0065 | 0.0192 | 0.0000 | 24.5 |
| 44 | 3.35 | 0.0017 | 0.0071 | 0.0198 | 0.0000 | 22.3 |
| 45 | 4.25 | 0.0019 | 0.0073 | 0.0182 | 0.0000 | 21.7 |
| 46 | 4.26 | 0.0021 | 0.0082 | 0.0197 | 0.0000 | 19.4 |
| 47 | 4.26 | 0.0021 | 0.0082 | 0.0198 | 0.0000 | 19.3 |
| 48 | 4.27 | 0.0023 | 0.0087 | 0.0205 | 0.0000 | 18.3 |
| 49 | 4.90 | 0.0053 | 0.0205 | 0.0425 | 0.0079 | 5.59 |
| 50 | 4.90 | 0.0053 | 0.0205 | 0.0425 | 0.0079 | 5.59 |
| 51 | 4.90 | 0.0053 | 0.0205 | 0.0425 | 0.0079 | 5.59 |
| 52 | 4.90 | 0.0053 | 0.0205 | 0.0425 | 0.0079 | 5.59 |
| 53 | 4.90 | 0.0053 | 0.0205 | 0.0425 | 0.0079 | 5.59 |
| 54 | 4.90 | 0.0053 | 0.0205 | 0.0425 | 0.0079 | 5.59 |
| 55 | 4.90 | 0.0053 | 0.0205 | 0.0425 | 0.0079 | 5.59 |
| 56 | 4.90 | 0.0053 | 0.0205 | 0.0425 | 0.0079 | 5.59 |
| 57 | 4.98 | 0.0058 | 0.0217 | 0.0448 | 0.0268 | 3.28 |
| 58 | 4.98 | 0.0058 | 0.0217 | 0.0448 | 0.0268 | 3.28 |
| 59 | 5.02 | 0.0054 | 0.0205 | 0.0426 | 0.0180 | 4.13 |
| 60 | 5.02 | 0.0054 | 0.0205 | 0.0426 | 0.0180 | 4.13 |
| 61 | 5.02 | 0.0054 | 0.0205 | 0.0426 | 0.0180 | 4.13 |
| 62 | 5.02 | 0.0054 | 0.0205 | 0.0426 | 0.0180 | 4.13 |
| 63 | 5.02 | 0.0054 | 0.0205 | 0.0426 | 0.0180 | 4.13 |
| 64 | 5.02 | 0.0054 | 0.0205 | 0.0426 | 0.0180 | 4.13 |
| 65 | 7.69 | 0.0259 | 0.0675 | 0.1371 | 0.0170 | 1.88 |
| 66 | 7.82 | 0.0317 | 0.0811 | 0.1629 | 0.0131 | 1.69 |
| 67 | 7.83 | 0.0315 | 0.0806 | 0.1620 | 0.0133 | 1.70 |
| 68 | 7.83 | 0.0315 | 0.0806 | 0.1620 | 0.0133 | 1.70 |
| 69 | 8.35 | 0.0457 | 0.1126 | 0.2235 | 0.0020 | 1.39 |
| 70 | 8.37 | 0.0453 | 0.1117 | 0.2215 | 0.0020 | 1.40 |
| 71 | 8.37 | 0.0453 | 0.1117 | 0.2215 | 0.0020 | 1.40 |
| 72 | 8.37 | 0.0453 | 0.1117 | 0.2215 | 0.0020 | 1.40 |
| 73 | 14.09 | 0.2083 | 0.4645 | 0.9907 | 0.0017 | 0.341 |
| 74 | 14.13 | 0.2105 | 0.4697 | 1.0051 | 0.0016 | 0.338 |
| 75 | 14.15 | 0.2144 | 0.4777 | 1.0223 | 0.0015 | 0.332 |
| 76 | 14.16 | 0.2271 | 0.5023 | 1.0712 | 0.0015 | 0.316 |
| 77 | 16.16 | 0.3526 | 0.7145 | 1.4131 | 0.0001 | 0.223 |
| 78 | 16.17 | 0.3529 | 0.7217 | 1.4394 | 0.0001 | 0.221 |
| 79 | 16.20 | 0.3484 | 0.7228 | 1.4392 | 0.0000 | 0.220 |
| 80 | 16.23 | 0.3483 | 0.7044 | 1.3865 | 0.0000 | 0.226 |
| 81 | 20.66 | 0.2188 | 0.3955 | 0.7405 | 0.0032 | 0.399 |
| 82 | 20.69 | 0.2094 | 0.3938 | 0.7434 | 0.0032 | 0.401 |
| 83 | 20.70 | 0.2312 | 0.4373 | 0.8237 | 0.0034 | 0.361 |
| 84 | 20.75 | 0.1721 | 0.3745 | 0.7350 | 0.0049 | 0.419 |
| 85 | 20.84 | 0.2547 | 0.4819 | 0.9199 | 0.0088 | 0.324 |
| 86 | 20.88 | 0.2329 | 0.4987 | 0.9817 | 0.0146 | 0.310 |
| 87 | 20.89 | 0.2818 | 0.7247 | 1.5085 | 0.0307 | 0.211 |
| 88 | 20.90 | 0.3844 | 1.1567 | 2.4999 | 0.0226 | 0.135 |
| 89 | 20.91 | 0.3775 | 1.1392 | 2.4626 | 0.0184 | 0.137 |
| 90 | 20.92 | 0.3616 | 1.0346 | 2.2214 | 0.0169 | 0.151 |
| 91 | 20.93 | 0.2663 | 0.6508 | 1.3398 | 0.0121 | 0.240 |
| 92 | 20.94 | 0.3688 | 1.0477 | 2.2448 | 0.0135 | 0.150 |
| 93 | 20.95 | 0.3889 | 1.1472 | 2.4868 | 0.0114 | 0.137 |
| 94 | 20.96 | 0.3887 | 1.1530 | 2.5278 | 0.0095 | 0.137 |
| 95 | 20.96 | 0.3893 | 1.1045 | 2.3785 | 0.0076 | 0.143 |
| 96 | 20.96 | 0.3893 | 1.1045 | 2.3785 | 0.0076 | 0.143 |
| 97 | 21.92 | 0.4746 | 1.8955 | 4.1904 | 0.0021 | 0.0839 |
| 98 | 21.92 | 0.4840 | 1.9957 | 4.4358 | 0.0021 | 0.0797 |
| 99 | 21.93 | 0.4514 | 1.8028 | 3.9791 | 0.0022 | 0.0882 |
| 100 | 21.93 | 0.4514 | 1.8028 | 3.9791 | 0.0022 | 0.0882 |
| 101 | 21.93 | 0.4514 | 1.8028 | 3.9791 | 0.0022 | 0.0882 |
| 102 | 21.95 | 0.4758 | 1.8457 | 4.0510 | 0.0023 | 0.0861 |
| 103 | 21.95 | 0.4758 | 1.8457 | 4.0510 | 0.0023 | 0.0861 |
| 104 | 21.96 | 0.4734 | 1.7833 | 3.8950 | 0.0024 | 0.0891 |
| 105 | 22.59 | 0.6370 | 2.3915 | 5.1339 | 0.0062 | 0.0664 |
| 106 | 22.60 | 0.6436 | 2.4033 | 5.1622 | 0.0062 | 0.0661 |
| 107 | 22.60 | 0.6436 | 2.4033 | 5.1622 | 0.0062 | 0.0661 |
| 108 | 22.60 | 0.6436 | 2.4033 | 5.1622 | 0.0062 | 0.0661 |
| 109 | 22.61 | 0.5862 | 2.1502 | 4.6199 | 0.0062 | 0.0738 |
| 110 | 22.62 | 0.5240 | 1.8945 | 4.0692 | 0.0059 | 0.0837 |
| 111 | 22.62 | 0.5240 | 1.8945 | 4.0692 | 0.0059 | 0.0837 |
| 112 | 22.63 | 0.4545 | 1.6145 | 3.4760 | 0.0057 | 0.0982 |
| 113 | 25.89 | 0.3770 | 0.9559 | 1.9013 | 0.0069 | 0.165 |
| 114 | 25.89 | 0.3770 | 0.9559 | 1.9013 | 0.0069 | 0.165 |
| 115 | 25.89 | 0.3769 | 0.9508 | 1.8897 | 0.0055 | 0.166 |
| 116 | 25.90 | 0.4805 | 1.1850 | 2.3573 | 0.0057 | 0.134 |
| 117 | 25.91 | 0.4529 | 1.1590 | 2.3224 | 0.0056 | 0.137 |
| 118 | 25.91 | 0.4529 | 1.1590 | 2.3224 | 0.0056 | 0.137 |
| 119 | 25.91 | 0.4529 | 1.1590 | 2.3224 | 0.0056 | 0.137 |
| 120 | 25.92 | 0.5416 | 1.2070 | 2.3415 | 0.0057 | 0.131 |
| 121 | 26.46 | 0.3702 | 1.0220 | 2.0895 | 0.0031 | 0.155 |
| 122 | 26.47 | 0.3458 | 0.9388 | 1.9137 | 0.0031 | 0.169 |
| 123 | 26.48 | 0.3531 | 0.9551 | 1.9451 | 0.0032 | 0.166 |
| 124 | 26.48 | 0.3531 | 0.9551 | 1.9451 | 0.0032 | 0.166 |
| 125 | 26.48 | 0.3531 | 0.9551 | 1.9451 | 0.0032 | 0.166 |
| 126 | 26.50 | 0.3699 | 1.0203 | 2.0867 | 0.0033 | 0.155 |
| 127 | 26.50 | 0.3699 | 1.0203 | 2.0867 | 0.0033 | 0.155 |
| 128 | 26.51 | 0.3426 | 0.9256 | 1.8868 | 0.0035 | 0.171 |
| 129 | 27.09 | 0.3516 | 0.7876 | 1.5305 | 0.0222 | 0.197 |
| 130 | 27.09 | 0.3516 | 0.7876 | 1.5305 | 0.0222 | 0.197 |
| 131 | 27.10 | 0.3435 | 0.7912 | 1.5555 | 0.0235 | 0.195 |
| 132 | 27.10 | 0.3435 | 0.7912 | 1.5555 | 0.0235 | 0.195 |
| 133 | 27.10 | 0.3435 | 0.7912 | 1.5555 | 0.0235 | 0.195 |
| 134 | 27.11 | 0.3512 | 0.8284 | 1.6406 | 0.0243 | 0.187 |
| 135 | 27.12 | 0.3509 | 0.8162 | 1.6089 | 0.0244 | 0.189 |
| 136 | 27.12 | 0.3509 | 0.8162 | 1.6089 | 0.0244 | 0.189 |
| 137 | 31.70 | 0.7425 | 2.3341 | 4.9250 | 0.0000 | 0.0682 |
| 138 | 32.20 | 0.5470 | 1.3856 | 2.7732 | 0.0458 | 0.111 |
| 139 | 32.23 | 0.5441 | 1.3545 | 2.6992 | 0.0341 | 0.115 |
| 140 | 32.33 | 0.5494 | 1.3262 | 2.6253 | 0.0001 | 0.120 |
| 141 | 34.03 | 0.8801 | 1.8238 | 3.5111 | 0.0010 | 0.0872 |
| 142 | 34.05 | 0.8972 | 1.9168 | 3.7242 | 0.0007 | 0.0830 |
| 143 | 34.06 | 0.8991 | 1.9454 | 3.7943 | 0.0002 | 0.0818 |
| 144 | 34.06 | 0.9160 | 2.0165 | 3.9528 | 0.0001 | 0.0789 |
| 145 | 35.94 | 1.0404 | 2.0315 | 3.6777 | 0.0204 | 0.0776 |
| 146 | 36.02 | 1.2983 | 2.3729 | 4.2067 | 0.0138 | 0.0667 |
| 147 | 36.03 | 1.2829 | 2.3242 | 4.1075 | 0.0132 | 0.0681 |
| 148 | 36.06 | 1.4767 | 2.5857 | 4.5215 | 0.0108 | 0.0613 |
| 149 | 36.17 | 0.7977 | 1.3621 | 2.3683 | 0.0025 | 0.117 |
| 150 | 36.19 | 0.6132 | 1.0480 | 1.8237 | 0.0019 | 0.152 |
| 151 | 36.22 | 1.2445 | 2.2803 | 4.0385 | 0.0012 | 0.0698 |
| 152 | 36.29 | 0.3198 | 0.5337 | 0.9227 | 0.0000 | 0.298 |
| 153 | 38.48 | 0.8309 | 1.1805 | 1.9166 | 0.0336 | 0.131 |
| 154 | 38.51 | 0.8082 | 1.1455 | 1.8568 | 0.0302 | 0.135 |
| 155 | 38.53 | 0.7863 | 1.1102 | 1.7965 | 0.0286 | 0.140 |
| 156 | 38.55 | 0.7627 | 1.0777 | 1.7442 | 0.0260 | 0.144 |
| 157 | 38.81 | 1.0367 | 1.6481 | 2.7806 | 0.0010 | 0.0965 |
| 158 | 38.81 | 1.0367 | 1.6481 | 2.7806 | 0.0010 | 0.0965 |
| 159 | 38.82 | 0.9902 | 1.5429 | 2.5844 | 0.0002 | 0.103 |
| 160 | 38.84 | 0.9558 | 1.4777 | 2.4684 | 0.0000 | 0.108 |
| 161 | 40.30 | 0.3475 | 0.4146 | 0.6118 | 0.0091 | 0.376 |
| 162 | 40.30 | 0.3475 | 0.4146 | 0.6118 | 0.0091 | 0.376 |
| 163 | 40.30 | 0.3475 | 0.4146 | 0.6118 | 0.0091 | 0.376 |
| 164 | 40.30 | 0.3475 | 0.4146 | 0.6118 | 0.0091 | 0.376 |
| 165 | 40.30 | 0.3475 | 0.4146 | 0.6118 | 0.0091 | 0.376 |
| 166 | 40.32 | 0.3520 | 0.4192 | 0.6176 | 0.0002 | 0.380 |
| 167 | 40.32 | 0.3520 | 0.4192 | 0.6176 | 0.0002 | 0.380 |
| 168 | 40.32 | 0.3520 | 0.4192 | 0.6176 | 0.0002 | 0.380 |
| 169 | 40.32 | 0.3520 | 0.4192 | 0.6176 | 0.0002 | 0.380 |
| 170 | 40.32 | 0.3520 | 0.4192 | 0.6176 | 0.0002 | 0.380 |
| 171 | 40.32 | 0.3520 | 0.4192 | 0.6176 | 0.0002 | 0.380 |
| 172 | 40.32 | 0.3520 | 0.4192 | 0.6176 | 0.0002 | 0.380 |
| 173 | 40.32 | 0.3520 | 0.4192 | 0.6176 | 0.0002 | 0.380 |
| 174 | 40.32 | 0.3520 | 0.4192 | 0.6176 | 0.0002 | 0.380 |
| 175 | 40.32 | 0.3520 | 0.4192 | 0.6176 | 0.0002 | 0.380 |
| 176 | 40.32 | 0.3520 | 0.4192 | 0.6176 | 0.0002 | 0.380 |
| 177 | 41.29 | 0.3107 | 0.4431 | 0.7105 | 0.5968 | 0.153 |
| 178 | 41.29 | 0.3107 | 0.4431 | 0.7105 | 0.5968 | 0.153 |
| 179 | 41.31 | 0.3412 | 0.4976 | 0.8054 | 0.5044 | 0.159 |
| 180 | 41.31 | 0.3412 | 0.4976 | 0.8054 | 0.5044 | 0.159 |
| 181 | 41.31 | 0.3412 | 0.4976 | 0.8054 | 0.5044 | 0.159 |
| 182 | 41.31 | 0.3412 | 0.4976 | 0.8054 | 0.5044 | 0.159 |
| 183 | 41.31 | 0.3412 | 0.4976 | 0.8054 | 0.5044 | 0.159 |
| 184 | 41.31 | 0.3412 | 0.4976 | 0.8054 | 0.5044 | 0.159 |
| 185 | 41.35 | 0.3708 | 0.5530 | 0.9041 | 0.3166 | 0.183 |
| 186 | 41.36 | 0.3736 | 0.5478 | 0.8896 | 0.3100 | 0.186 |
| 187 | 41.36 | 0.3736 | 0.5478 | 0.8896 | 0.3100 | 0.186 |
| 188 | 41.36 | 0.3736 | 0.5478 | 0.8896 | 0.3100 | 0.186 |
| 189 | 41.36 | 0.3736 | 0.5478 | 0.8896 | 0.3100 | 0.186 |
| 190 | 41.36 | 0.3736 | 0.5478 | 0.8896 | 0.3100 | 0.186 |
| 191 | 41.37 | 0.3487 | 0.5134 | 0.8349 | 0.3169 | 0.192 |
| 192 | 41.37 | 0.3618 | 0.5182 | 0.8333 | 0.3041 | 0.194 |

Over the whole mesh at 300 K, with the branches numbered by frequency and the means weighted by heat capacity:

| Branch | Mean THz | Heat capacity (kJ/(m³ K)) | Mean speed (km/s) | Mean width (THz) | Particle conductivity (mW/(m K)) |
| --- | --- | --- | --- | --- | --- |
| 1 | 2.06 | 12.9 | 1.794 | 0.0112 | 295.8 |
| 2 | 2.07 | 12.9 | 1.776 | 0.0119 | 270.6 |
| 3 | 2.01 | 13.4 | 1.693 | 0.0118 | 251.1 |
| 4 | 2.00 | 13.6 | 1.680 | 0.0118 | 277.9 |
| 5 | 2.43 | 17.8 | 1.289 | 0.0110 | 473.1 |
| 6 | 2.45 | 17.8 | 1.255 | 0.0109 | 184.2 |
| 7 | 2.46 | 17.8 | 1.236 | 0.0111 | 177.7 |
| 8 | 2.47 | 17.8 | 1.244 | 0.0112 | 267.1 |
| 9 | 2.65 | 17.8 | 1.073 | 0.0111 | 130.3 |
| 10 | 2.66 | 17.8 | 1.144 | 0.0109 | 158.9 |
| 11 | 2.67 | 17.8 | 1.080 | 0.0111 | 141.5 |
| 12 | 2.68 | 17.8 | 0.949 | 0.0112 | 98.0 |
| 13 | 2.79 | 17.8 | 1.113 | 0.0094 | 171.9 |
| 14 | 2.79 | 17.8 | 1.100 | 0.0094 | 171.5 |
| 15 | 2.80 | 17.8 | 1.021 | 0.0092 | 156.5 |
| 16 | 2.80 | 17.8 | 0.945 | 0.0093 | 138.3 |
| 17 | 2.95 | 17.7 | 1.124 | 0.0106 | 153.4 |
| 18 | 2.96 | 17.7 | 1.153 | 0.0105 | 168.3 |
| 19 | 2.97 | 17.7 | 1.090 | 0.0106 | 145.9 |
| 20 | 2.97 | 17.7 | 1.054 | 0.0106 | 133.5 |
| 21 | 3.14 | 17.7 | 1.284 | 0.0169 | 99.1 |
| 22 | 3.15 | 17.7 | 1.286 | 0.0169 | 99.1 |
| 23 | 3.15 | 17.7 | 1.288 | 0.0168 | 99.2 |
| 24 | 3.15 | 17.7 | 1.287 | 0.0168 | 99.2 |
| 25 | 3.34 | 17.6 | 1.286 | 0.0121 | 192.6 |
| 26 | 3.35 | 17.6 | 1.297 | 0.0121 | 197.7 |
| 27 | 3.36 | 17.6 | 1.289 | 0.0121 | 193.0 |
| 28 | 3.37 | 17.6 | 1.273 | 0.0122 | 183.6 |
| 29 | 3.63 | 17.6 | 1.494 | 0.0129 | 447.5 |
| 30 | 3.63 | 17.6 | 1.514 | 0.0128 | 476.0 |
| 31 | 3.64 | 17.6 | 1.504 | 0.0129 | 462.7 |
| 32 | 3.64 | 17.6 | 1.492 | 0.0130 | 452.6 |
| 33 | 4.09 | 17.4 | 1.806 | 0.0217 | 246.3 |
| 34 | 4.10 | 17.4 | 1.800 | 0.0219 | 241.9 |
| 35 | 4.10 | 17.4 | 1.771 | 0.0222 | 225.5 |
| 36 | 4.11 | 17.4 | 1.762 | 0.0226 | 219.9 |
| 37 | 4.33 | 17.3 | 1.489 | 0.0330 | 254.5 |
| 38 | 4.34 | 17.3 | 1.588 | 0.0329 | 253.6 |
| 39 | 4.35 | 17.3 | 1.525 | 0.0327 | 262.2 |
| 40 | 4.36 | 17.3 | 1.594 | 0.0346 | 263.9 |
| 41 | 4.51 | 17.3 | 1.353 | 0.0327 | 144.2 |
| 42 | 4.51 | 17.3 | 1.554 | 0.0300 | 154.0 |
| 43 | 4.52 | 17.3 | 1.552 | 0.0304 | 151.1 |
| 44 | 4.53 | 17.3 | 1.545 | 0.0304 | 150.1 |
| 45 | 4.70 | 17.2 | 0.644 | 0.0357 | 22.0 |
| 46 | 4.71 | 17.2 | 0.908 | 0.0350 | 29.2 |
| 47 | 4.72 | 17.2 | 0.739 | 0.0363 | 24.1 |
| 48 | 4.72 | 17.2 | 0.738 | 0.0362 | 24.4 |
| 49 | 5.03 | 17.1 | 0.319 | 0.0496 | 3.9 |
| 50 | 5.05 | 17.1 | 0.582 | 0.0488 | 14.1 |
| 51 | 5.05 | 17.1 | 0.578 | 0.0479 | 15.2 |
| 52 | 5.06 | 17.1 | 0.600 | 0.0475 | 16.0 |
| 53 | 5.12 | 17.1 | 0.538 | 0.0577 | 12.7 |
| 54 | 5.13 | 17.1 | 0.501 | 0.0579 | 12.8 |
| 55 | 5.14 | 17.1 | 0.495 | 0.0548 | 13.5 |
| 56 | 5.15 | 17.1 | 0.480 | 0.0496 | 13.7 |
| 57 | 5.57 | 16.9 | 0.406 | 0.0485 | 8.6 |
| 58 | 5.58 | 16.9 | 0.420 | 0.0515 | 8.5 |
| 59 | 5.59 | 16.9 | 0.410 | 0.0500 | 8.2 |
| 60 | 5.59 | 16.9 | 0.385 | 0.0582 | 7.6 |
| 61 | 5.72 | 16.9 | 0.396 | 0.0639 | 6.9 |
| 62 | 5.74 | 16.9 | 0.397 | 0.0598 | 6.9 |
| 63 | 5.75 | 16.9 | 0.390 | 0.0556 | 6.7 |
| 64 | 5.77 | 16.8 | 0.393 | 0.0511 | 6.8 |
| 65 | 6.88 | 16.3 | 0.407 | 0.0962 | 1.9 |
| 66 | 6.90 | 16.3 | 0.368 | 0.0890 | 1.9 |
| 67 | 6.91 | 16.3 | 0.364 | 0.0974 | 1.6 |
| 68 | 6.92 | 16.3 | 0.357 | 0.0997 | 1.7 |
| 69 | 7.47 | 16.1 | 0.662 | 0.1980 | 4.2 |
| 70 | 7.49 | 16.1 | 0.644 | 0.1980 | 3.9 |
| 71 | 7.49 | 16.1 | 0.644 | 0.1980 | 3.9 |
| 72 | 7.50 | 16.1 | 0.670 | 0.2790 | 4.0 |
| 73 | 9.65 | 14.7 | 5.373 | 0.5773 | 60.7 |
| 74 | 9.67 | 14.7 | 5.391 | 0.5186 | 60.8 |
| 75 | 9.68 | 14.7 | 5.400 | 0.5202 | 60.8 |
| 76 | 9.69 | 14.6 | 5.384 | 0.5245 | 60.0 |
| 77 | 11.97 | 13.3 | 5.184 | 0.7218 | 30.7 |
| 78 | 11.98 | 13.2 | 5.177 | 0.7133 | 30.9 |
| 79 | 11.99 | 13.2 | 5.177 | 0.7021 | 31.3 |
| 80 | 12.00 | 13.2 | 5.179 | 0.7006 | 31.3 |
| 81 | 17.93 | 9.4 | 2.912 | 0.3892 | 11.6 |
| 82 | 17.94 | 9.4 | 2.934 | 0.3965 | 11.5 |
| 83 | 17.95 | 9.4 | 2.959 | 0.3885 | 11.8 |
| 84 | 17.97 | 9.4 | 2.951 | 0.3747 | 12.1 |
| 85 | 18.18 | 9.3 | 2.506 | 0.3163 | 11.7 |
| 86 | 18.20 | 9.3 | 2.534 | 0.2910 | 12.4 |
| 87 | 18.21 | 9.3 | 2.532 | 0.3023 | 12.6 |
| 88 | 18.22 | 9.3 | 2.549 | 0.3047 | 12.7 |
| 89 | 20.76 | 7.8 | 0.388 | 1.3738 | 0.1 |
| 90 | 20.76 | 7.7 | 0.398 | 1.3756 | 0.1 |
| 91 | 20.77 | 7.7 | 0.378 | 1.3714 | 0.1 |
| 92 | 20.78 | 7.7 | 0.373 | 1.3699 | 0.1 |
| 93 | 22.51 | 6.7 | 1.145 | 1.5411 | 0.8 |
| 94 | 22.51 | 6.7 | 1.147 | 1.5564 | 0.8 |
| 95 | 22.52 | 6.7 | 1.157 | 1.5643 | 0.8 |
| 96 | 22.53 | 6.7 | 1.153 | 1.5718 | 0.7 |
| 97 | 23.34 | 6.3 | 1.680 | 1.6167 | 1.3 |
| 98 | 23.35 | 6.3 | 1.674 | 1.6246 | 1.3 |
| 99 | 23.36 | 6.3 | 1.673 | 1.6144 | 1.3 |
| 100 | 23.36 | 6.3 | 1.676 | 1.6194 | 1.3 |
| 101 | 24.79 | 5.6 | 1.143 | 1.8270 | 0.5 |
| 102 | 24.79 | 5.6 | 1.144 | 1.8414 | 0.5 |
| 103 | 24.80 | 5.6 | 1.159 | 1.8429 | 0.5 |
| 104 | 24.81 | 5.6 | 1.145 | 1.8635 | 0.5 |
| 105 | 25.24 | 5.4 | 1.252 | 1.8064 | 0.7 |
| 106 | 25.25 | 5.4 | 1.238 | 1.8051 | 0.7 |
| 107 | 25.26 | 5.4 | 1.222 | 1.7919 | 0.7 |
| 108 | 25.26 | 5.4 | 1.233 | 1.7952 | 0.7 |
| 109 | 25.56 | 5.2 | 1.079 | 1.5804 | 0.4 |
| 110 | 25.57 | 5.2 | 1.085 | 1.5744 | 0.4 |
| 111 | 25.58 | 5.2 | 1.077 | 1.5777 | 0.3 |
| 112 | 25.58 | 5.2 | 1.062 | 1.5698 | 0.3 |
| 113 | 26.93 | 4.6 | 1.477 | 1.1989 | 0.6 |
| 114 | 26.93 | 4.6 | 1.475 | 1.2072 | 0.6 |
| 115 | 26.94 | 4.6 | 1.469 | 1.2185 | 0.6 |
| 116 | 26.95 | 4.6 | 1.468 | 1.2197 | 0.6 |
| 117 | 27.31 | 4.5 | 1.174 | 1.2345 | 0.4 |
| 118 | 27.32 | 4.5 | 1.178 | 1.2650 | 0.4 |
| 119 | 27.33 | 4.5 | 1.180 | 1.2659 | 0.4 |
| 120 | 27.33 | 4.5 | 1.175 | 1.2649 | 0.4 |
| 121 | 27.53 | 4.4 | 1.211 | 1.3811 | 0.4 |
| 122 | 27.53 | 4.4 | 1.215 | 1.3823 | 0.3 |
| 123 | 27.54 | 4.4 | 1.215 | 1.3576 | 0.4 |
| 124 | 27.54 | 4.4 | 1.220 | 1.3706 | 0.3 |
| 125 | 28.39 | 4.0 | 1.183 | 1.5021 | 0.2 |
| 126 | 28.40 | 4.0 | 1.180 | 1.5042 | 0.2 |
| 127 | 28.40 | 4.0 | 1.183 | 1.4903 | 0.2 |
| 128 | 28.41 | 4.0 | 1.192 | 1.4791 | 0.2 |
| 129 | 28.91 | 3.8 | 2.047 | 1.0771 | 1.4 |
| 130 | 28.92 | 3.8 | 2.049 | 1.0784 | 1.4 |
| 131 | 28.93 | 3.8 | 2.058 | 1.0808 | 1.4 |
| 132 | 28.93 | 3.8 | 2.061 | 1.0831 | 1.4 |
| 133 | 29.12 | 3.8 | 2.170 | 1.4178 | 1.3 |
| 134 | 29.13 | 3.8 | 2.174 | 1.4299 | 1.2 |
| 135 | 29.14 | 3.8 | 2.171 | 1.4272 | 1.2 |
| 136 | 29.14 | 3.8 | 2.169 | 1.4472 | 1.2 |
| 137 | 31.99 | 2.9 | 0.553 | 2.3501 | 0.0 |
| 138 | 32.01 | 2.9 | 0.583 | 2.2986 | 0.1 |
| 139 | 32.04 | 2.9 | 0.500 | 2.2872 | 0.0 |
| 140 | 32.05 | 2.9 | 0.506 | 2.2773 | 0.0 |
| 141 | 33.35 | 2.5 | 0.789 | 1.5392 | 0.1 |
| 142 | 33.36 | 2.5 | 0.782 | 1.5224 | 0.1 |
| 143 | 33.36 | 2.5 | 0.786 | 1.5346 | 0.1 |
| 144 | 33.37 | 2.5 | 0.780 | 1.5375 | 0.1 |
| 145 | 34.76 | 2.2 | 0.563 | 1.7574 | 0.0 |
| 146 | 34.77 | 2.2 | 0.614 | 1.7945 | 0.0 |
| 147 | 34.79 | 2.2 | 0.629 | 1.8650 | 0.0 |
| 148 | 34.80 | 2.2 | 0.639 | 1.8864 | 0.0 |
| 149 | 35.43 | 2.0 | 0.504 | 2.2245 | 0.0 |
| 150 | 35.44 | 2.0 | 0.518 | 2.1965 | 0.0 |
| 151 | 35.45 | 2.0 | 0.525 | 2.0969 | 0.0 |
| 152 | 35.46 | 2.0 | 0.524 | 2.0671 | 0.0 |
| 153 | 37.52 | 1.6 | 0.462 | 1.8922 | 0.0 |
| 154 | 37.52 | 1.6 | 0.476 | 1.8314 | 0.0 |
| 155 | 37.53 | 1.6 | 0.462 | 1.7985 | 0.0 |
| 156 | 37.53 | 1.6 | 0.472 | 1.8052 | 0.0 |
| 157 | 38.22 | 1.5 | 0.472 | 1.6293 | 0.0 |
| 158 | 38.23 | 1.5 | 0.471 | 1.6309 | 0.0 |
| 159 | 38.23 | 1.5 | 0.470 | 1.6241 | 0.0 |
| 160 | 38.23 | 1.5 | 0.477 | 1.7172 | 0.0 |
| 161 | 40.08 | 1.2 | 0.246 | 0.9430 | 0.0 |
| 162 | 40.09 | 1.2 | 0.243 | 1.1023 | 0.0 |
| 163 | 40.10 | 1.2 | 0.249 | 1.1077 | 0.0 |
| 164 | 40.10 | 1.2 | 0.250 | 1.1045 | 0.0 |
| 165 | 40.11 | 1.2 | 0.243 | 1.1045 | 0.0 |
| 166 | 40.11 | 1.2 | 0.246 | 1.0823 | 0.0 |
| 167 | 40.11 | 1.2 | 0.244 | 1.0698 | 0.0 |
| 168 | 40.12 | 1.2 | 0.246 | 1.0595 | 0.0 |
| 169 | 41.21 | 1.1 | 0.345 | 0.6959 | 0.0 |
| 170 | 41.21 | 1.1 | 0.345 | 0.6920 | 0.0 |
| 171 | 41.21 | 1.1 | 0.345 | 0.6940 | 0.0 |
| 172 | 41.22 | 1.1 | 0.350 | 0.6587 | 0.0 |
| 173 | 41.28 | 1.1 | 0.212 | 0.6756 | 0.0 |
| 174 | 41.28 | 1.1 | 0.200 | 0.6899 | 0.0 |
| 175 | 41.29 | 1.1 | 0.210 | 0.6927 | 0.0 |
| 176 | 41.29 | 1.1 | 0.240 | 0.6630 | 0.0 |
| 177 | 41.56 | 1.0 | 0.339 | 0.8478 | 0.0 |
| 178 | 41.57 | 1.0 | 0.490 | 0.8028 | 0.0 |
| 179 | 41.57 | 1.0 | 0.487 | 0.7872 | 0.1 |
| 180 | 41.58 | 1.0 | 0.501 | 0.7926 | 0.1 |
| 181 | 41.64 | 1.0 | 0.487 | 0.7542 | 0.0 |
| 182 | 41.65 | 1.0 | 0.479 | 0.6888 | 0.1 |
| 183 | 41.65 | 1.0 | 0.469 | 0.6959 | 0.1 |
| 184 | 41.66 | 1.0 | 0.468 | 0.7055 | 0.1 |
| 185 | 42.74 | 0.9 | 0.670 | 0.6427 | 0.1 |
| 186 | 42.75 | 0.9 | 0.680 | 0.6366 | 0.1 |
| 187 | 42.75 | 0.9 | 0.677 | 0.6426 | 0.1 |
| 188 | 42.75 | 0.9 | 0.675 | 0.6404 | 0.1 |
| 189 | 42.97 | 0.9 | 0.850 | 0.5282 | 0.2 |
| 190 | 42.98 | 0.9 | 0.845 | 0.5358 | 0.2 |
| 191 | 42.98 | 0.9 | 0.855 | 0.5372 | 0.2 |
| 192 | 42.98 | 0.9 | 0.856 | 0.5335 | 0.2 |

The heat capacity comes to 1.75 MJ/(m³ K), and the last column to 10.3 W/(m K). The mean mode moves at 1.39 km/s and has a width of 0.36 THz, against a mean spacing between branches of 43.38/192 = 0.23 THz. Weighted by the particle conductivity, the median speed is 2.20 km/s, the median lifetime 15 ps and the median mean free path 35 nm.

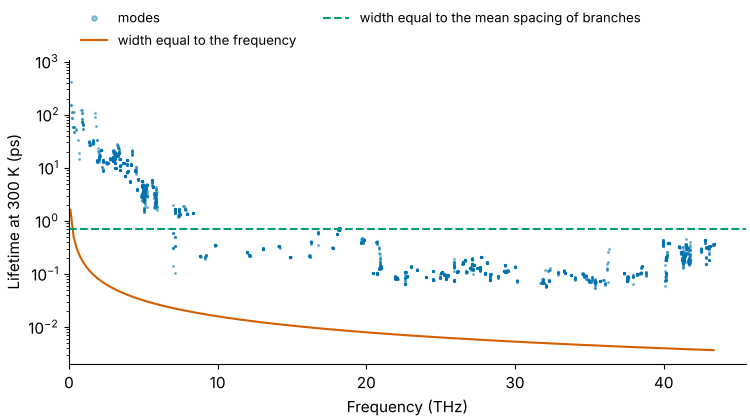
The lifetimes at 300 K of 2,291 modes of S4, picked at random from the mesh's distinct wave vectors. Modes below the dashed line overlap their neighbours, as do some above it where branches crowd. Below the solid line a mode would hardly oscillate, and none of those drawn lies there.

#### The conductivity

Conductivities are in W/(m K). x, y and z are the Cartesian axes in which the conventional cell's unit vectors are a = (−0.500, −0.866, 0.000), b = (−1.000, 0.000, 0.000), c = (0.000, 0.000, −1.000).

| T (K) | xx | yy | zz | yz | xz | xy | Mean as particles | Mean between branches | Mean in total | Width ÷ frequency, capped at 100%, mean by heat capacity |
| --- | --- | --- | --- | --- | --- | --- | --- | --- | --- | --- |
| 50 | 142.509 | 142.509 | 11.585 | −0.003 | −0.046 | 0.000 | 98.835 | 0.033 | 98.868 | 0.0% |
| 100 | 70.088 | 70.088 | 5.505 | −0.002 | −0.023 | 0.000 | 48.482 | 0.079 | 48.560 | 0.1% |
| 150 | 41.534 | 41.534 | 3.644 | −0.001 | −0.013 | 0.000 | 28.812 | 0.092 | 28.904 | 0.4% |
| 200 | 27.483 | 27.483 | 2.755 | −0.001 | −0.009 | 0.000 | 19.131 | 0.109 | 19.240 | 0.7% |
| 300 | 14.768 | 14.768 | 1.925 | 0.000 | −0.004 | 0.000 | 10.317 | 0.170 | 10.487 | 1.8% |
| 400 | 9.714 | 9.714 | 1.560 | 0.000 | −0.003 | 0.000 | 6.757 | 0.239 | 6.996 | 3.0% |
| 500 | 7.244 | 7.244 | 1.363 | 0.000 | −0.002 | 0.000 | 4.987 | 0.297 | 5.283 | 4.1% |
| 600 | 5.823 | 5.823 | 1.239 | 0.000 | −0.002 | 0.000 | 3.955 | 0.340 | 4.295 | 5.2% |
| 750 | 4.563 | 4.563 | 1.114 | 0.000 | −0.001 | 0.000 | 3.029 | 0.384 | 3.413 | 6.7% |
| 900 | 3.797 | 3.797 | 1.026 | 0.000 | −0.001 | 0.000 | 2.462 | 0.411 | 2.873 | 8.2% |

At 300 K the principal values are 1.93, 14.8 and 14.8, and the terms between branches give 2% of the mean. From 300 to 600 K the mean goes as T to the power −1.29, where particles with a classical heat capacity would give −1. The value at 50 K hangs on few modes, and is the least sure.

With the heat capacity C, the mean conductivity gives the diffusivity κ/C, which sets how fast a change of temperature spreads, and the effusivity √(κC), which sets how much heat a surface takes up.

| T (K) | κ (W/(m K)) | C (MJ/(m³ K)) | Diffusivity (mm²/s) | Effusivity (W √s/(m² K)) |
| --- | --- | --- | --- | --- |
| 100 | 48.6 | 0.931 | 52.1 | 6730 |
| 300 | 10.5 | 1.75 | 6.00 | 4280 |
| 600 | 4.30 | 2.62 | 1.64 | 3350 |

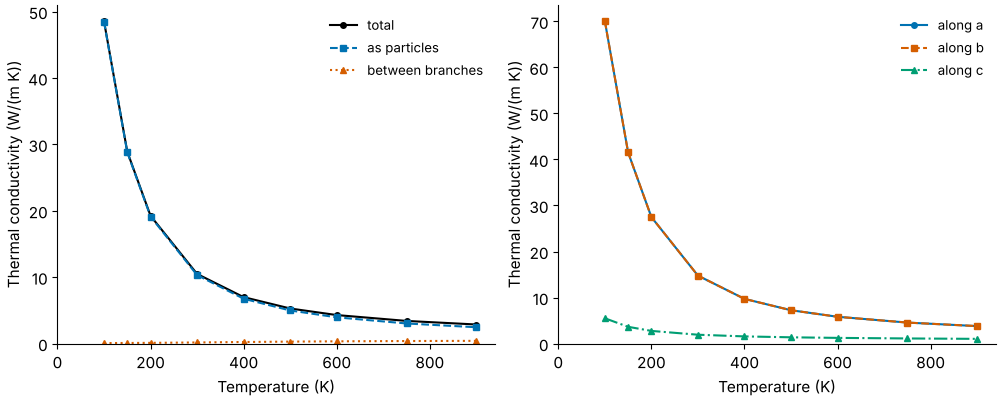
The lattice's thermal conductivity of S4, from the first run (on a mesh, with Lorentzian lines), as the mean over directions with its two parts (left), and in total along the conventional cell's axes (right).

#### Which phonons carry it

| Frequency (THz) | Particle conductivity at 300 K (mW/(m K)) |
| --- | --- |
| 0.00 to 2.17 | 2279.4 |
| 2.17 to 4.34 | 6663.8 |
| 4.34 to 6.50 | 853.9 |
| 6.50 to 8.67 | 23.4 |
| 8.67 to 10.84 | 260.9 |
| 10.84 to 13.01 | 75.3 |
| 13.01 to 15.18 | 29.6 |
| 15.18 to 17.35 | 25.5 |
| 17.35 to 19.51 | 58.0 |
| 19.51 to 21.68 | 13.1 |
| 21.68 to 23.85 | 3.0 |
| 23.85 to 26.02 | 11.3 |
| 26.02 to 28.19 | 14.0 |
| 28.19 to 30.35 | 3.1 |
| 30.35 to 32.52 | 0.2 |
| 32.52 to 34.69 | 0.2 |
| 34.69 to 36.86 | 0.2 |
| 36.86 to 39.03 | 0.1 |
| 39.03 to 41.20 | 0.1 |
| 41.20 to 43.36 | 1.5 |

| Mean free path up to (nm) | Share of the particle conductivity |
| --- | --- |
| 0.48 | 0.2% |
| 0.96 | 0.7% |
| 1.9 | 2.8% |
| 3.9 | 5.9% |
| 7.7 | 9.8% |
| 15 | 16.9% |
| 31 | 34.4% |
| 62 | 75.4% |
| 124 | 95.7% |
| 247 | 96.1% |
| 495 | 97.1% |

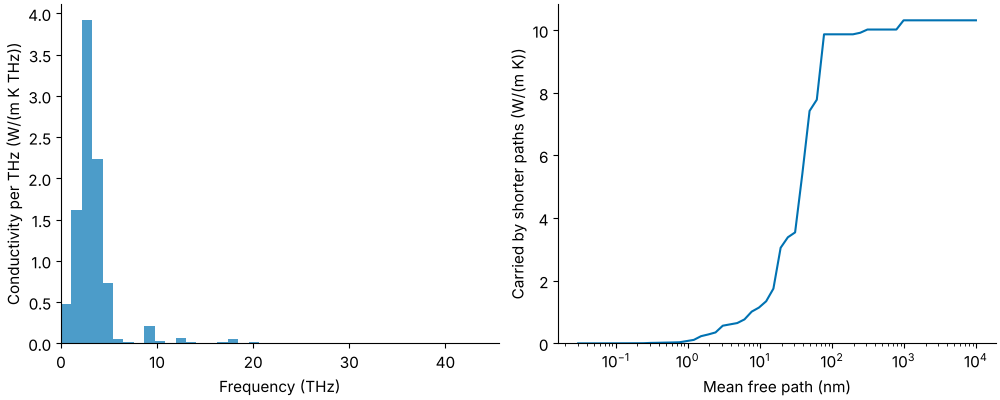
Which phonons of S4 carry the particle part of the conductivity at 300 K, by frequency (left) and accumulated over mean free path (right). Half of it comes from under 3.1 THz, and half from paths shorter than 35 nm.

Walls a distance L apart add a rate of about v/L to each mode. This is the mean conductivity with them, taking the terms between branches as unchanged, beside that of an isotopically pure crystal.

| T (K) | Large crystal | L = 10 nm | L = 30 nm | L = 100 nm | L = 1,000 nm | No isotopes |
| --- | --- | --- | --- | --- | --- | --- |
| 100 | 48.6 | 3.08 | 7.44 | 16.7 | 39.1 | 50.6 |
| 300 | 10.5 | 3.02 | 5.18 | 7.64 | 9.97 | 10.6 |
| 600 | 4.30 | 2.23 | 3.07 | 3.72 | 4.19 | 4.32 |

#### Convergence

At 300 K, as means over directions in W/(m K):

| Run | Wave vectors | Range of the constants (Å) | As particles | Between branches | Total |
| --- | --- | --- | --- | --- | --- |
| Main | 75 | 5.10 | 10.317 | 0.170 | 10.487 |
| Coarser mesh | 49 | 5.10 | 8.918 | 0.228 | 9.146 |
| Coarser mesh and shorter range | 49 | 4.07 | 9.638 | 0.222 | 9.860 |

The runs' differences give an error bar on the mean at 300 K. Where the finer mesh gives more, what a mesh misses is taken to go as its spacing.

| Source | Arithmetic | Change (W/(m K)) |
| --- | --- | --- |
| Mesh, carried on to an endless one | (10.487 − 9.146)/(∛(75/49) − 1) | 8.796 |
| Range of the constants | 9.860 − 9.146 | 0.714 |

The root of the sum of their squares is 8.825 W/(m K).

A finite mesh misses the longest sound waves, and relaxation times treat collisions that keep the crystal momentum as if they resisted the flow. Both tend to make the value too low, and leaving out four-phonon scattering and defects makes it too high.

### The polymorph's values

At 300 K the mean is 10 ± 9 W/(m K). That bar is the mean's alone, and covers the mesh and the range of the third-order constants, but those constants weren't tested against DFT for S4. It doesn't cover the harmonic supercell's size, four-phonon scattering, the shift of frequencies with temperature or defects, which may matter more.

At 300 K S4 conducts 14.8, 14.8 and 1.93 W/(m K) along its conventional axes a, b and c. Half of its particle part comes from mean free paths under 35 nm, and grains of 30 nm would bring the mean down to 5.18 W/(m K).

Along the cell's longest repeat S4 conducts 1.93 W/(m K) at 300 K on the main mesh, and 0.365 on the coarser one. The main mesh is fine along that line and coarse across it, which can overstate the sound waves that run that way. So that value and the anisotropy aren't converged. In S4 a coarser mesh changes the value at 300 K by −13%, so it isn't converged to better than that. With the force constants interpolated between the supercell's own wave vectors, S4 has imaginary modes down to 6.96i THz, which are left out of any sum that meets them. At q = (−1/3, 1/3, −1/3) in the conventional cell's reciprocal axes, interpolation gives 6.96i THz, and a supercell that holds that wave vector gives 6.91i THz. So the structure may distort when cold, and values that hang on the lowest modes are unsure. For Tb in S4 41% of the rms force isn't harmonic at 100 K, so that element's motion is rough from there. No separate long-range electric term is added to the phonons, so the splitting of longitudinal from transverse optical modes is missing at Γ and rough near it. The values are for a perfect crystal, and assume that the phase survives at each temperature.

Further known sources of error: the mesh of k-points or wave vectors.

## Inelastic neutron scattering of polymorph S4

The phonons here are calculated in the learned interatomic potential that was used for the structure search.

A neutron that creates a phonon loses that phonon's energy, so the scattering at each momentum transfer Q maps the spectrum. For one mode of angular frequency ω and eigenvector e, the strength is |Σ b·exp(−Q·U·Q/2)·(Q·e)/√m|²·(n + 1)·ħ/(2ω). Σ runs over the primitive cell's N atoms, b is the natural element's coherent scattering length in pymatgen's table, U the atom's mean square displacement, m its mass and n the mode's occupation. The dynamical matrix is taken at Q with the atoms' positions in its phases, so e already holds the phase factor through which the atoms interfere. S(Q, E) is the sum of the strengths in an energy bin, averaged over the directions of Q, and divided by N and by the bin's width. Modes under 0.1 THz are left out.

### Polymorph S4

The phonons are the learned potential's, from a supercell of 3392 atoms. In each of 40 shells of Q, 0.25 1/Å thick, 100 vectors were drawn at random. The table gives S(Q, E) in thousandths of fm² per meV and atom, averaged over ranges of Q in 1/Å. Empty rows are skipped. Below the optical modes the scattering comes from few of the vectors, and is the least sure. Warming fills the low modes, but its thermal factor also weakens every one-phonon line, so the warm spectrum can lie under the cold one at high energies.

| Energy (meV) | 20 K, Q 0 to 2 | 20 K, Q 2 to 4 | 20 K, Q 4 to 6 | 20 K, Q 6 to 8 | 20 K, Q 8 to 10 | 300 K, Q 2 to 10 |
| --- | --- | --- | --- | --- | --- | --- |
| 0.0 to 2.6 | 0.3 | 5.7 | 14.1 | 8.8 | 16.4 | 85.8 |
| 2.6 to 5.2 | 0.6 | 8.8 | 16.0 | 29.3 | 49.7 | 122.9 |
| 5.2 to 7.8 | 1.0 | 9.5 | 27.4 | 30.0 | 61.1 | 101.6 |
| 7.8 to 10.4 | 2.1 | 16.9 | 46.4 | 69.5 | 112.6 | 149.0 |
| 10.4 to 13.0 | 2.5 | 21.6 | 60.6 | 97.8 | 151.8 | 167.7 |
| 13.0 to 15.5 | 2.2 | 19.5 | 49.2 | 77.9 | 116.3 | 117.5 |
| 15.5 to 18.1 | 1.5 | 13.0 | 29.2 | 53.5 | 76.2 | 66.5 |
| 18.1 to 20.7 | 3.3 | 25.5 | 64.3 | 108.4 | 153.3 | 115.3 |
| 20.7 to 23.3 | 4.8 | 29.2 | 77.7 | 136.4 | 196.1 | 134.5 |
| 23.3 to 25.9 | 4.3 | 21.3 | 53.4 | 96.2 | 147.8 | 89.1 |
| 25.9 to 28.5 | 0.1 | 2.0 | 5.9 | 4.8 | 3.4 | 3.9 |
| 28.5 to 31.1 | 3.0 | 21.0 | 46.5 | 92.3 | 127.6 | 73.7 |
| 31.1 to 33.7 | 0.8 | 6.8 | 15.0 | 28.7 | 42.2 | 22.2 |
| 33.7 to 36.3 | 0.4 | 5.6 | 7.5 | 13.1 | 11.6 | 8.5 |
| 36.3 to 38.9 | 0.3 | 7.4 | 9.0 | 12.5 | 9.2 | 7.5 |
| 38.9 to 41.5 | 0.3 | 5.6 | 9.4 | 7.1 | 7.4 | 5.9 |
| 41.5 to 44.1 | 0.3 | 5.1 | 8.5 | 9.4 | 7.8 | 5.6 |
| 44.1 to 46.6 | 0.3 | 4.8 | 10.0 | 10.1 | 8.2 | 6.1 |
| 46.6 to 49.2 | 0.6 | 7.6 | 10.2 | 12.9 | 11.8 | 7.5 |
| 49.2 to 51.8 | 0.5 | 4.9 | 8.4 | 6.6 | 8.1 | 4.7 |
| 51.8 to 54.4 | 0.4 | 5.5 | 6.5 | 6.7 | 5.7 | 4.2 |
| 54.4 to 57.0 | 0.5 | 4.1 | 8.7 | 7.7 | 7.4 | 4.5 |
| 57.0 to 59.6 | 0.4 | 3.1 | 6.3 | 5.8 | 4.6 | 3.2 |
| 59.6 to 62.2 | 0.2 | 2.4 | 4.0 | 2.7 | 3.4 | 2.0 |
| 62.2 to 64.8 | 0.3 | 2.0 | 2.2 | 5.5 | 3.4 | 2.2 |
| 64.8 to 67.4 | 0.6 | 4.8 | 6.2 | 7.4 | 7.3 | 4.9 |
| 67.4 to 70.0 | 0.6 | 6.9 | 11.1 | 13.8 | 10.2 | 8.6 |
| 70.0 to 72.6 | 0.8 | 7.7 | 15.1 | 15.8 | 14.5 | 10.8 |
| 72.6 to 75.1 | 1.1 | 10.4 | 16.0 | 25.7 | 22.1 | 14.9 |
| 75.1 to 77.7 | 0.8 | 7.5 | 11.2 | 16.0 | 13.2 | 9.4 |
| 77.7 to 80.3 | 0.8 | 5.5 | 10.3 | 9.8 | 11.1 | 7.2 |
| 80.3 to 82.9 | 0.6 | 5.0 | 8.0 | 8.5 | 11.3 | 6.4 |
| 82.9 to 85.5 | 0.9 | 10.8 | 16.6 | 17.4 | 15.4 | 12.7 |
| 85.5 to 88.1 | 1.1 | 21.3 | 29.8 | 37.5 | 29.9 | 25.3 |
| 88.1 to 90.7 | 0.0 | 0.4 | 1.4 | 0.3 | 0.4 | 0.6 |
| 90.7 to 93.3 | 0.5 | 13.4 | 22.5 | 21.6 | 24.4 | 17.9 |
| 93.3 to 95.9 | 0.5 | 17.7 | 35.2 | 35.7 | 36.5 | 27.0 |
| 95.9 to 98.5 | 0.4 | 8.1 | 15.5 | 19.5 | 14.6 | 12.2 |
| 98.5 to 101.1 | 0.4 | 6.0 | 9.4 | 13.3 | 13.1 | 8.8 |
| 101.1 to 103.7 | 0.9 | 12.7 | 22.6 | 27.4 | 24.4 | 18.4 |
| 103.7 to 106.2 | 2.6 | 25.9 | 45.5 | 61.5 | 52.3 | 39.3 |
| 106.2 to 108.8 | 1.6 | 11.9 | 27.7 | 34.6 | 32.7 | 22.4 |
| 108.8 to 111.4 | 1.6 | 11.1 | 17.3 | 25.2 | 17.7 | 15.3 |
| 111.4 to 114.0 | 4.3 | 29.2 | 52.9 | 66.1 | 65.8 | 45.6 |
| 114.0 to 116.6 | 3.5 | 16.7 | 35.7 | 41.5 | 37.2 | 28.0 |
| 116.6 to 119.2 | 2.3 | 6.4 | 17.0 | 16.9 | 16.7 | 11.9 |
| 119.2 to 121.8 | 3.9 | 11.6 | 28.3 | 36.1 | 33.3 | 22.9 |
| 121.8 to 124.4 | 3.1 | 7.4 | 21.1 | 25.0 | 21.2 | 15.9 |
| 124.4 to 127.0 | 1.1 | 2.8 | 5.6 | 8.2 | 5.7 | 4.7 |
| 129.6 to 132.2 | 1.1 | 5.1 | 9.0 | 15.0 | 18.0 | 9.8 |
| 132.2 to 134.7 | 1.5 | 7.7 | 15.2 | 23.5 | 17.4 | 13.6 |
| 134.7 to 137.3 | 0.6 | 4.0 | 9.6 | 15.8 | 9.4 | 8.2 |
| 137.3 to 139.9 | 0.9 | 6.2 | 13.7 | 20.5 | 19.5 | 12.6 |
| 139.9 to 142.5 | 0.2 | 1.3 | 2.7 | 6.5 | 2.4 | 2.7 |
| 142.5 to 145.1 | 1.6 | 11.5 | 21.6 | 31.4 | 29.8 | 20.1 |
| 145.1 to 147.7 | 1.8 | 11.7 | 21.4 | 32.4 | 29.5 | 20.2 |
| 147.7 to 150.3 | 0.5 | 3.0 | 3.9 | 6.1 | 5.9 | 4.1 |
| 152.9 to 155.5 | 1.3 | 8.3 | 21.8 | 24.3 | 26.7 | 16.8 |
| 155.5 to 158.1 | 1.8 | 6.5 | 18.7 | 21.1 | 19.8 | 13.8 |
| 158.1 to 160.7 | 1.6 | 5.8 | 11.9 | 14.0 | 17.6 | 10.3 |
| 163.2 to 165.8 | 2.0 | 8.4 | 22.5 | 23.7 | 23.7 | 16.4 |
| 165.8 to 168.4 | 2.1 | 14.3 | 30.1 | 36.2 | 34.2 | 24.1 |
| 168.4 to 171.0 | 3.2 | 16.6 | 37.6 | 43.6 | 41.8 | 26.7 |
| 171.0 to 173.6 | 5.7 | 23.6 | 55.6 | 70.0 | 67.3 | 44.2 |
| 173.6 to 176.2 | 0.5 | 1.6 | 3.5 | 5.7 | 4.6 | 2.9 |
| 176.2 to 178.8 | 3.9 | 13.3 | 29.1 | 40.2 | 38.6 | 22.9 |
| 178.8 to 181.4 | 0.8 | 2.1 | 5.2 | 6.1 | 6.8 | 3.9 |

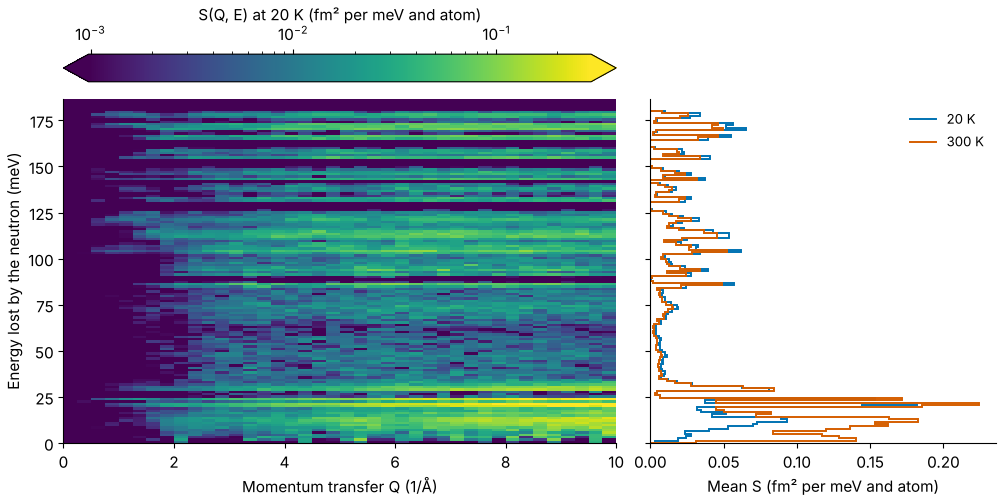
The coherent one-phonon scattering by a powder of S4 at 20 K (left, on a logarithmic scale), and its mean over Q from 2 to 10 1/Å at two temperatures (right). The speckle comes from sampling 100 vectors in each shell of Q.

These are the peaks of the mean spectrum at 20 K. A peak is a bin, 1.30 meV wide, that stands over three combined standard errors above the dip between it and any higher one. The search starts after the first bin that lies wholly above 0.1 THz, and at most the ten highest are listed.

| Energy (meV) | THz | S (fm² per meV and atom) | Standard error of S over ten batches of directions |
| --- | --- | --- | --- |
| 12.3 | 2.98 | 0.0932 | ±0.0026 |
| 16.2 | 3.92 | 0.0517 | ±0.0016 |
| 21.4 | 5.17 | 0.1821 | ±0.0042 |
| 24.0 | 5.80 | 0.1531 | ±0.0036 |
| 29.2 | 7.05 | 0.0813 | ±0.0028 |
| 86.2 | 20.83 | 0.0574 | ±0.0025 |
| 104.3 | 25.22 | 0.0616 | ±0.0023 |
| 113.4 | 27.41 | 0.0536 | ±0.0008 |
| 166.5 | 40.26 | 0.0552 | ±0.0015 |
| 170.4 | 41.20 | 0.0652 | ±0.0016 |

### Limits

As a test, six supercells were drawn from the harmonic phonons' own distribution of displacements, with zero-point motion. This is the rms force that the harmonic constants miss in them, as a share of the whole, at the first of 100, 300 and 600 K where it passes 40%. The test's supercell is smaller than the phonons', and has harmonic constants of its own. A large share need not shift an element's mean frequency much.

| T (K) | All atoms of S4 | H | Cl | Tb |
| --- | --- | --- | --- | --- |
| 100 | 31% | 26% | 18% | 41% |

The bars cover the sampling alone. Incoherent scattering, absorption, scattering by several phonons and the modes' widths are left out, as is which Q and E an instrument can reach. With the force constants interpolated between the supercell's own wave vectors, S4 has imaginary modes down to 6.96i THz, which are left out of any sum that meets them. At q = (−1/3, 1/3, −1/3) in the conventional cell's reciprocal axes, interpolation gives 6.96i THz, and a supercell that holds that wave vector gives 6.91i THz. So the structure may distort when cold, and values that hang on the lowest modes are unsure. For Tb in S4 41% of the rms force isn't harmonic at 100 K, so that element's motion is rough from there. No separate long-range electric term is added to the phonons, so the splitting of longitudinal from transverse optical modes is missing at Γ and rough near it. Ordinary hydrogen scatters mostly incoherently, so a measured spectrum would follow its own motion instead.

## Powder patterns and thermal motion of polymorph S4

DFT here is VASP in r²SCAN+rVV10.

The phonons here are calculated in the learned interatomic potential that was used for the structure search.

A powder pattern is how a laboratory would recognise the phase. The lines' places follow from the cell by Bragg's law, λ = 2d sin θ, and their strengths from the structure factor F = Σ f·exp(−2π² g·U·g)·exp(2πi g·r), summed over the atoms. Here g is the reciprocal vector of length 1/d, r an atom's place, U its tensor of mean square displacements, and f its scattering strength. For X-rays f starts at the atomic number and falls with sin θ/λ, and for neutrons it's a fixed length, which doesn't grow with the atomic number. Both come from standard tables for neutral, natural atoms. The wavelength is set to λ = 1.5406 Å (copper Kα₁) throughout.

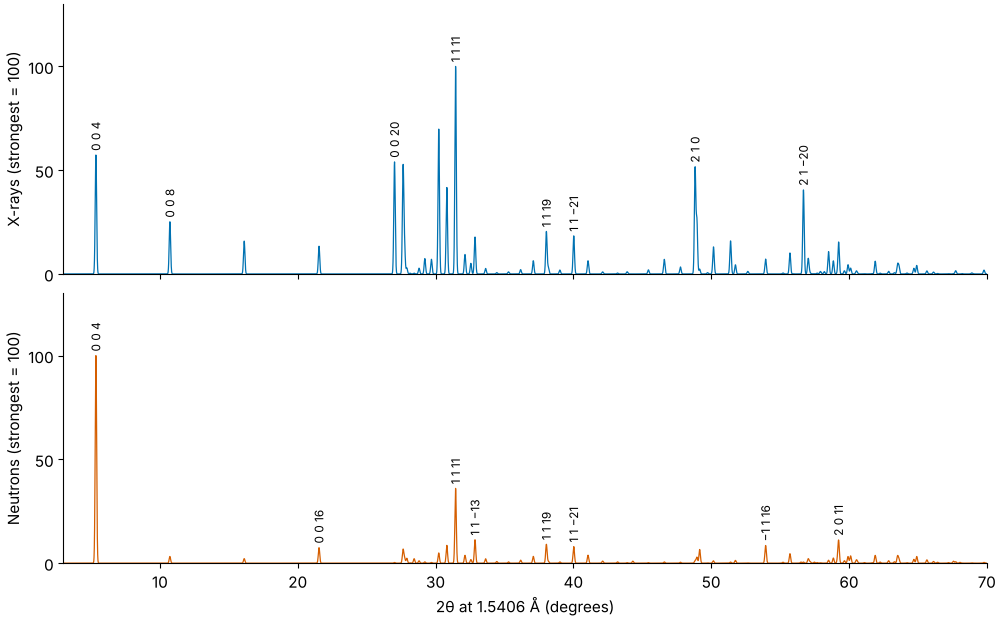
The calculated powder pattern of S4, for X-rays (top) and neutrons (bottom). Lines are given a full width of 0.12°, and some strong peaks are labelled, in the conventional cell of S4, by the reflection that adds the most at their top.

### Polymorph S4

DFT's static cell, in P1, has a = 3.693, b = 3.693 and c = 65.402 Å, with α = 90.0°, β = 90.0° and γ = 60.0°. The thermal strain comes from the learned potential's phonons in twelve strained cells. To first order it is the elastic compliance times Σ E·γ/V, where E is a mode's energy with its zero-point part, γ its Grüneisen tensor and V the volume. At 300 K that gives 0.91%, 0.91% and 0.82% along a, b and c. The cell then has a = 3.727, b = 3.727 and c = 65.939 Å, with α = 90.0°, β = 90.0° and γ = 60.0°, which is 2.7% larger in volume. The fractional coordinates are left as DFT's.

#### Thermal motion

An atom of mass m has U = Σ E·e·e*/(m·ω²), averaged over the mesh's wave vectors and summed over the branches, where E is a mode's energy with its zero-point part and e the atom's part of its eigenvector. These come from the learned potential's harmonic phonons, on a mesh of 18×18×2. A finite mesh misses a little of the longest waves' motion. At 300 K the distinct sites have the following, in Å², with B = 8π²U for the mean.

| Element and Wyckoff letter | x | y | z | Least U | Middle | Greatest | Mean U | B |
| --- | --- | --- | --- | --- | --- | --- | --- | --- |
| H a | 0.7122 | 0.5439 | 0.9406 | 0.0186 | 0.0224 | 0.0226 | 0.0212 | 1.67 |
| H a | 0.7099 | 0.5463 | 0.7908 | 0.0184 | 0.0248 | 0.0250 | 0.0227 | 1.80 |
| H a | 0.3788 | 0.2107 | 0.9292 | 0.0154 | 0.0155 | 0.0393 | 0.0234 | 1.85 |
| H a | 0.3765 | 0.2127 | 0.8207 | 0.0154 | 0.0155 | 0.0394 | 0.0234 | 1.85 |
| H a | 0.7095 | 0.5466 | 0.7591 | 0.0182 | 0.0257 | 0.0259 | 0.0233 | 1.84 |
| H a | 0.0455 | 0.8770 | 0.9590 | 0.0184 | 0.0248 | 0.0250 | 0.0227 | 1.79 |
| H a | 0.3764 | 0.2130 | 0.7741 | 0.0147 | 0.0149 | 0.0782 | 0.0359 | 2.84 |
| H a | 0.0458 | 0.8765 | 0.9908 | 0.0182 | 0.0257 | 0.0259 | 0.0232 | 1.84 |
| H a | 0.3789 | 0.2101 | 0.9758 | 0.0147 | 0.0149 | 0.0777 | 0.0357 | 2.82 |
| H a | 0.0431 | 0.8796 | 0.8093 | 0.0186 | 0.0224 | 0.0226 | 0.0212 | 1.67 |
| H a | 0.7090 | 0.5463 | 0.6899 | 0.0186 | 0.0224 | 0.0226 | 0.0212 | 1.67 |
| H a | 0.0437 | 0.8623 | 0.5409 | 0.0183 | 0.0248 | 0.0250 | 0.0227 | 1.80 |
| H a | 0.3756 | 0.2128 | 0.6786 | 0.0153 | 0.0155 | 0.0393 | 0.0234 | 1.84 |
| H a | 0.7100 | 0.5295 | 0.5707 | 0.0153 | 0.0155 | 0.0392 | 0.0233 | 1.84 |
| H a | 0.0440 | 0.8623 | 0.5091 | 0.0182 | 0.0258 | 0.0259 | 0.0233 | 1.84 |
| H a | 0.0423 | 0.8799 | 0.7084 | 0.0183 | 0.0248 | 0.0250 | 0.0227 | 1.80 |
| H a | 0.7106 | 0.5288 | 0.5241 | 0.0147 | 0.0148 | 0.0785 | 0.0360 | 2.84 |
| H a | 0.0426 | 0.8799 | 0.7402 | 0.0182 | 0.0257 | 0.0259 | 0.0233 | 1.84 |
| H a | 0.3758 | 0.2132 | 0.7252 | 0.0147 | 0.0148 | 0.0784 | 0.0360 | 2.84 |
| H a | 0.3768 | 0.1960 | 0.5593 | 0.0186 | 0.0224 | 0.0225 | 0.0212 | 1.67 |
| H a | 0.0441 | 0.8639 | 0.4400 | 0.0186 | 0.0224 | 0.0226 | 0.0212 | 1.67 |
| H a | 0.3799 | 0.2119 | 0.2914 | 0.0183 | 0.0249 | 0.0250 | 0.0227 | 1.80 |
| H a | 0.7107 | 0.5310 | 0.4287 | 0.0153 | 0.0155 | 0.0393 | 0.0234 | 1.84 |
| H a | 0.0466 | 0.8776 | 0.3212 | 0.0153 | 0.0155 | 0.0393 | 0.0234 | 1.84 |
| H a | 0.3800 | 0.2129 | 0.2597 | 0.0182 | 0.0258 | 0.0260 | 0.0233 | 1.84 |
| H a | 0.3774 | 0.1966 | 0.4585 | 0.0183 | 0.0248 | 0.0250 | 0.0227 | 1.80 |
| H a | 0.0466 | 0.8791 | 0.2747 | 0.0147 | 0.0148 | 0.0788 | 0.0361 | 2.85 |
| H a | 0.3773 | 0.1958 | 0.4902 | 0.0182 | 0.0258 | 0.0259 | 0.0233 | 1.84 |
| H a | 0.7107 | 0.5294 | 0.4752 | 0.0147 | 0.0148 | 0.0785 | 0.0360 | 2.84 |
| H a | 0.7132 | 0.5447 | 0.3098 | 0.0186 | 0.0224 | 0.0226 | 0.0212 | 1.67 |
| H a | 0.3802 | 0.2141 | 0.1905 | 0.0186 | 0.0224 | 0.0226 | 0.0212 | 1.67 |
| H a | 0.7132 | 0.5424 | 0.0415 | 0.0183 | 0.0248 | 0.0250 | 0.0227 | 1.79 |
| H a | 0.0469 | 0.8809 | 0.1792 | 0.0153 | 0.0155 | 0.0393 | 0.0234 | 1.84 |
| H a | 0.3802 | 0.2089 | 0.0713 | 0.0153 | 0.0155 | 0.0392 | 0.0233 | 1.84 |
| H a | 0.7127 | 0.5429 | 0.0097 | 0.0182 | 0.0257 | 0.0259 | 0.0232 | 1.84 |
| H a | 0.7136 | 0.5472 | 0.2090 | 0.0183 | 0.0249 | 0.0250 | 0.0227 | 1.80 |
| H a | 0.3795 | 0.2093 | 0.0247 | 0.0147 | 0.0148 | 0.0779 | 0.0358 | 2.83 |
| H a | 0.7134 | 0.5466 | 0.2408 | 0.0182 | 0.0258 | 0.0260 | 0.0233 | 1.84 |
| H a | 0.0468 | 0.8802 | 0.2258 | 0.0147 | 0.0148 | 0.0788 | 0.0361 | 2.85 |
| H a | 0.0467 | 0.8757 | 0.0599 | 0.0186 | 0.0224 | 0.0226 | 0.0212 | 1.67 |
| Cl a | 0.7120 | 0.5444 | 0.8981 | 0.0080 | 0.0106 | 0.0107 | 0.0098 | 0.77 |
| Cl a | 0.0433 | 0.8790 | 0.8518 | 0.0080 | 0.0106 | 0.0107 | 0.0098 | 0.77 |
| Cl a | 0.7089 | 0.5460 | 0.6475 | 0.0080 | 0.0105 | 0.0106 | 0.0097 | 0.76 |
| Cl a | 0.3767 | 0.1964 | 0.6018 | 0.0079 | 0.0105 | 0.0106 | 0.0097 | 0.76 |
| Cl a | 0.0441 | 0.8650 | 0.3976 | 0.0079 | 0.0104 | 0.0106 | 0.0097 | 0.76 |
| Cl a | 0.7132 | 0.5435 | 0.3523 | 0.0079 | 0.0104 | 0.0106 | 0.0097 | 0.76 |
| Cl a | 0.3802 | 0.2144 | 0.1481 | 0.0079 | 0.0104 | 0.0106 | 0.0097 | 0.76 |
| Cl a | 0.0470 | 0.8754 | 0.1024 | 0.0079 | 0.0105 | 0.0106 | 0.0097 | 0.76 |
| Tb a | 0.0454 | 0.8774 | 0.9252 | 0.0045 | 0.0047 | 0.0072 | 0.0055 | 0.43 |
| Tb a | 0.7099 | 0.5460 | 0.8247 | 0.0045 | 0.0047 | 0.0072 | 0.0055 | 0.43 |
| Tb a | 0.0431 | 0.8797 | 0.7749 | 0.0045 | 0.0046 | 0.0062 | 0.0051 | 0.40 |
| Tb a | 0.7122 | 0.5435 | 0.9750 | 0.0045 | 0.0046 | 0.0062 | 0.0051 | 0.40 |
| Tb a | 0.0423 | 0.8795 | 0.6746 | 0.0045 | 0.0046 | 0.0071 | 0.0054 | 0.43 |
| Tb a | 0.0434 | 0.8629 | 0.5747 | 0.0045 | 0.0046 | 0.0071 | 0.0054 | 0.43 |
| Tb a | 0.3773 | 0.1955 | 0.5249 | 0.0044 | 0.0046 | 0.0062 | 0.0051 | 0.40 |
| Tb a | 0.7091 | 0.5466 | 0.7244 | 0.0044 | 0.0046 | 0.0062 | 0.0051 | 0.40 |
| Tb a | 0.3774 | 0.1977 | 0.4246 | 0.0045 | 0.0046 | 0.0071 | 0.0054 | 0.43 |
| Tb a | 0.3799 | 0.2109 | 0.3252 | 0.0045 | 0.0046 | 0.0071 | 0.0054 | 0.43 |
| Tb a | 0.7133 | 0.5458 | 0.2754 | 0.0044 | 0.0046 | 0.0062 | 0.0051 | 0.40 |
| Tb a | 0.0440 | 0.8627 | 0.4744 | 0.0044 | 0.0046 | 0.0062 | 0.0051 | 0.40 |
| Tb a | 0.7135 | 0.5475 | 0.1752 | 0.0045 | 0.0046 | 0.0071 | 0.0054 | 0.43 |
| Tb a | 0.7135 | 0.5422 | 0.0753 | 0.0045 | 0.0046 | 0.0071 | 0.0054 | 0.43 |
| Tb a | 0.0462 | 0.8760 | 0.0255 | 0.0044 | 0.0046 | 0.0062 | 0.0051 | 0.40 |
| Tb a | 0.3802 | 0.2136 | 0.2250 | 0.0044 | 0.0046 | 0.0062 | 0.0051 | 0.40 |

| T (K) | Mean U of H | Mean U of Cl | Mean U of Tb |
| --- | --- | --- | --- |
| 0 | 0.0193 | 0.0029 | 0.0010 |
| 100 | 0.0203 | 0.0041 | 0.0020 |
| 200 | 0.0225 | 0.0068 | 0.0036 |
| 300 | 0.0253 | 0.0097 | 0.0053 |
| 400 | 0.0287 | 0.0127 | 0.0070 |
| 600 | 0.0367 | 0.0188 | 0.0104 |
| 900 | 0.0503 | 0.0281 | 0.0155 |

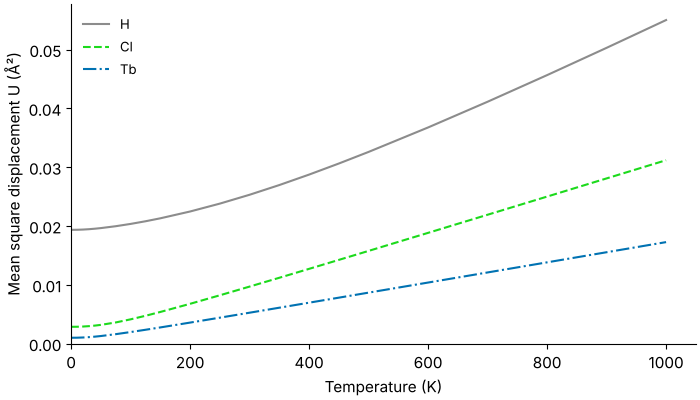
The harmonic mean square displacement along one direction in S4, averaged over directions and over each element's atoms. What remains at 0 K is zero-point motion.

#### The strongest X-ray line, worked through

For 0 0 4, d = 16.4848 Å, so 2θ = 5.36° and sin θ/λ = 0.0303 per Å. Each element's sum is over its atoms in the calculated cell of 64, and holds their phases and thermal factors.

| Element | f (electrons) | Sum, real part | Imaginary part |
| --- | --- | --- | --- |
| H | 0.99 | 17.217 | −0.028 |
| Cl | 16.82 | −6.711 | 0.011 |
| Tb | 64.45 | 3.960 | −0.007 |

Adding f times each sum gives |F| = 159.3 electrons. The line's strength is |F|² times the number of equivalent reflections, 2, times the Lorentz and polarisation factor (1 + cos²2θ)/(sin²θ·cos θ) = 913.0. Neutrons have the same form without the factor 1 + cos²2θ.

#### Lines

From 2θ = 3.1° to 70°, 176 distinct reflections reach 1% of the strongest for X-rays or for neutrons. These are the 150 strongest. Reflections that overlap are listed apart.

| h k l | d (Å) | 2θ (°) | Equivalents | X-ray F (electrons) | X-ray strength (strongest = 100) | Neutron F (fm) | Neutron strength (strongest = 100) |
| --- | --- | --- | --- | --- | --- | --- | --- |
| 0 0 4 | 16.4848 | 5.36 | 2 | 159.3 | 100.0 | 99.4 | 100.0 |
| 0 0 8 | 8.2424 | 10.72 | 2 | 212.0 | 43.8 | 35.6 | 3.2 |
| 0 0 12 | 5.4949 | 16.12 | 2 | 254.5 | 27.6 | 43.8 | 2.2 |
| 0 0 16 | 4.1212 | 21.55 | 2 | 315.1 | 23.3 | 107.8 | 7.5 |
| 0 0 20 | 3.2970 | 27.02 | 2 | 804.0 | 94.2 | 27.4 | 0.3 |
| 0 1 0 | 3.2277 | 27.61 | 2 | 137.0 | 2.6 | 30.3 | 0.4 |
| 1 1 0 | 3.2276 | 27.61 | 2 | 112.5 | 1.8 | 25.2 | 0.3 |
| 1 0 0 | 3.2276 | 27.61 | 2 | 127.6 | 2.3 | 28.2 | 0.3 |
| 0 1 1 | 3.2240 | 27.65 | 2 | 437.1 | 26.5 | 63.7 | 1.6 |
| 1 1 1 | 3.2238 | 27.65 | 2 | 102.0 | 1.4 | 30.6 | 0.4 |
| 1 1 −1 | 3.2237 | 27.65 | 2 | 442.6 | 27.2 | 63.7 | 1.6 |
| 1 0 1 | 3.2237 | 27.65 | 2 | 436.3 | 26.4 | 63.1 | 1.6 |
| 0 1 2 | 3.2125 | 27.75 | 2 | 207.8 | 6.0 | 13.3 | 0.1 |
| 1 1 2 | 3.2124 | 27.75 | 2 | 106.2 | 1.6 | 41.7 | 0.7 |
| 1 0 −2 | 3.2123 | 27.75 | 2 | 110.6 | 1.7 | 43.7 | 0.8 |
| 0 1 −2 | 3.2122 | 27.75 | 2 | 109.9 | 1.7 | 43.5 | 0.7 |
| 1 0 2 | 3.2122 | 27.75 | 2 | 207.3 | 5.9 | 13.0 | 0.1 |
| 1 1 −2 | 3.2122 | 27.75 | 2 | 195.4 | 5.3 | 11.9 | 0.1 |
| 0 1 6 | 3.0974 | 28.80 | 2 | 113.1 | 1.6 | 22.3 | 0.2 |
| 1 0 6 | 3.0967 | 28.81 | 2 | 114.4 | 1.7 | 22.3 | 0.2 |
| 1 1 −6 | 3.0965 | 28.81 | 2 | 110.5 | 1.6 | 21.2 | 0.2 |
| 1 1 7 | 3.0537 | 29.22 | 2 | 156.9 | 3.0 | 21.6 | 0.2 |
| 1 0 −7 | 3.0535 | 29.22 | 2 | 156.7 | 3.0 | 20.8 | 0.2 |
| 1 1 −7 | 3.0530 | 29.23 | 2 | 112.9 | 1.6 | 12.3 | 0.1 |
| 0 1 −7 | 3.0530 | 29.23 | 2 | 159.0 | 3.1 | 20.3 | 0.1 |
| 0 1 8 | 3.0060 | 29.70 | 2 | 167.9 | 3.4 | 15.8 | 0.1 |
| 1 0 −8 | 3.0055 | 29.70 | 2 | 103.1 | 1.3 | 9.8 | 0.0 |
| 1 0 8 | 3.0052 | 29.70 | 2 | 156.9 | 2.9 | 14.7 | 0.1 |
| 1 1 −8 | 3.0050 | 29.71 | 2 | 137.6 | 2.3 | 12.7 | 0.1 |
| 0 1 −8 | 3.0050 | 29.71 | 2 | 112.5 | 1.5 | 11.0 | 0.0 |
| 0 1 9 | 2.9544 | 30.23 | 2 | 574.1 | 37.8 | 63.6 | 1.4 |
| 1 1 9 | 2.9541 | 30.23 | 2 | 166.6 | 3.2 | 31.3 | 0.3 |
| 1 0 −9 | 2.9538 | 30.23 | 2 | 145.6 | 2.4 | 27.2 | 0.2 |
| 1 0 9 | 2.9535 | 30.24 | 2 | 574.5 | 37.9 | 63.9 | 1.4 |
| 1 1 −9 | 2.9533 | 30.24 | 2 | 583.6 | 39.1 | 65.0 | 1.4 |
| 0 1 −9 | 2.9532 | 30.24 | 2 | 128.1 | 1.9 | 24.0 | 0.2 |
| 0 1 10 | 2.8996 | 30.81 | 2 | 328.2 | 11.9 | 48.7 | 0.8 |
| 1 1 10 | 2.8994 | 30.81 | 2 | 327.5 | 11.8 | 77.2 | 1.9 |
| 1 0 −10 | 2.8991 | 30.82 | 2 | 348.0 | 13.3 | 82.4 | 2.2 |
| 1 0 10 | 2.8988 | 30.82 | 2 | 328.4 | 11.9 | 48.9 | 0.8 |
| 1 1 −10 | 2.8986 | 30.82 | 2 | 311.6 | 10.7 | 46.7 | 0.7 |
| 0 1 −10 | 2.8984 | 30.82 | 2 | 348.8 | 13.4 | 82.7 | 2.2 |
| 0 1 11 | 2.8425 | 31.45 | 2 | 130.4 | 1.8 | 26.3 | 0.2 |
| 1 1 11 | 2.8423 | 31.45 | 2 | 735.6 | 57.1 | 195.8 | 12.0 |
| 1 0 −11 | 2.8420 | 31.45 | 2 | 725.7 | 55.5 | 193.3 | 11.7 |
| 1 0 11 | 2.8417 | 31.46 | 2 | 148.4 | 2.3 | 30.0 | 0.3 |
| 1 1 −11 | 2.8414 | 31.46 | 2 | 169.4 | 3.0 | 34.1 | 0.4 |
| 0 1 −11 | 2.8413 | 31.46 | 2 | 726.2 | 55.6 | 193.6 | 11.7 |
| 0 1 12 | 2.7837 | 32.13 | 2 | 153.7 | 2.4 | 41.2 | 0.5 |
| 1 1 12 | 2.7835 | 32.13 | 2 | 165.0 | 2.7 | 47.0 | 0.7 |
| 1 0 −12 | 2.7832 | 32.13 | 2 | 188.8 | 3.6 | 53.6 | 0.9 |
| 1 0 12 | 2.7828 | 32.14 | 2 | 142.0 | 2.0 | 38.3 | 0.4 |
| 1 1 −12 | 2.7826 | 32.14 | 2 | 127.4 | 1.6 | 34.1 | 0.3 |
| 0 1 −12 | 2.7825 | 32.14 | 2 | 202.0 | 4.1 | 57.2 | 1.0 |
| 0 0 24 | 2.7475 | 32.56 | 2 | 302.1 | 8.9 | 77.0 | 1.7 |
| 0 1 13 | 2.7238 | 32.86 | 2 | 306.1 | 9.0 | 108.9 | 3.4 |
| 1 1 13 | 2.7235 | 32.86 | 2 | 137.8 | 1.8 | 39.7 | 0.5 |
| 1 0 −13 | 2.7232 | 32.86 | 2 | 123.0 | 1.4 | 35.5 | 0.4 |
| 1 0 13 | 2.7229 | 32.87 | 2 | 304.0 | 8.9 | 108.5 | 3.4 |
| 1 1 −13 | 2.7226 | 32.87 | 2 | 307.1 | 9.0 | 110.0 | 3.5 |
| 1 1 17 | 2.4815 | 36.17 | 2 | 129.3 | 1.3 | 41.6 | 0.4 |
| 1 1 18 | 2.4222 | 37.09 | 2 | 215.6 | 3.4 | 65.6 | 1.0 |
| 1 0 −18 | 2.4219 | 37.09 | 2 | 229.0 | 3.9 | 69.6 | 1.1 |
| 0 1 −18 | 2.4212 | 37.10 | 2 | 229.1 | 3.9 | 69.6 | 1.1 |
| 1 1 19 | 2.3639 | 38.03 | 2 | 417.0 | 12.1 | 119.0 | 3.1 |
| 1 0 −19 | 2.3636 | 38.04 | 2 | 410.8 | 11.8 | 117.2 | 3.0 |
| 0 1 −19 | 2.3629 | 38.05 | 2 | 410.4 | 11.7 | 117.0 | 3.0 |
| 0 0 28 | 2.3550 | 38.19 | 2 | 280.7 | 5.4 | 61.1 | 0.8 |
| 0 1 21 | 2.2513 | 40.02 | 2 | 411.9 | 10.6 | 114.1 | 2.6 |
| 1 0 21 | 2.2505 | 40.03 | 2 | 412.4 | 10.6 | 114.6 | 2.6 |
| 1 1 −21 | 2.2502 | 40.04 | 2 | 420.0 | 11.0 | 116.8 | 2.7 |
| 0 1 22 | 2.1969 | 41.05 | 2 | 255.5 | 3.8 | 82.6 | 1.3 |
| 1 0 22 | 2.1961 | 41.07 | 2 | 255.9 | 3.8 | 82.8 | 1.3 |
| 1 1 −22 | 2.1959 | 41.07 | 2 | 243.4 | 3.5 | 79.0 | 1.2 |
| 0 0 32 | 2.0606 | 43.90 | 2 | 190.7 | 1.8 | 38.3 | 0.2 |
| 1 1 27 | 1.9479 | 46.59 | 2 | 281.3 | 3.5 | 30.2 | 0.1 |
| 1 0 −27 | 1.9476 | 46.59 | 2 | 279.2 | 3.4 | 29.7 | 0.1 |
| 0 1 −27 | 1.9471 | 46.61 | 2 | 281.1 | 3.5 | 29.5 | 0.1 |
| 0 1 28 | 1.9029 | 47.76 | 2 | 207.0 | 1.8 | 34.3 | 0.2 |
| 1 0 28 | 1.9023 | 47.77 | 2 | 193.8 | 1.6 | 32.3 | 0.2 |
| 1 2 0 | 1.8635 | 48.83 | 2 | 857.0 | 29.2 | 54.0 | 0.4 |
| 1 −1 0 | 1.8635 | 48.83 | 2 | 859.2 | 29.3 | 54.2 | 0.4 |
| 2 1 0 | 1.8634 | 48.83 | 2 | 859.3 | 29.3 | 54.1 | 0.4 |
| 0 1 29 | 1.8593 | 48.95 | 2 | 599.8 | 14.2 | 83.1 | 1.0 |
| 1 0 29 | 1.8587 | 48.97 | 2 | 599.6 | 14.2 | 82.7 | 1.0 |
| 1 1 −29 | 1.8585 | 48.97 | 2 | 609.7 | 14.7 | 83.9 | 1.0 |
| 0 1 30 | 1.8172 | 50.16 | 2 | 325.0 | 3.9 | 26.5 | 0.1 |
| 1 1 30 | 1.8170 | 50.17 | 2 | 221.5 | 1.8 | 15.4 | 0.0 |
| 1 0 −30 | 1.8168 | 50.17 | 2 | 236.5 | 2.1 | 16.5 | 0.0 |
| 1 0 30 | 1.8166 | 50.18 | 2 | 324.8 | 3.9 | 26.2 | 0.1 |
| 1 1 −30 | 1.8164 | 50.18 | 2 | 309.1 | 3.6 | 24.5 | 0.1 |
| 0 1 −30 | 1.8163 | 50.19 | 2 | 237.2 | 2.1 | 16.5 | 0.0 |
| 1 1 31 | 1.7764 | 51.40 | 2 | 507.1 | 9.1 | 37.1 | 0.2 |
| 1 0 −31 | 1.7762 | 51.40 | 2 | 501.0 | 8.9 | 36.6 | 0.2 |
| 0 1 −31 | 1.7757 | 51.42 | 2 | 501.2 | 8.9 | 36.6 | 0.2 |
| 1 2 12 | 1.7651 | 51.75 | 2 | 192.2 | 1.3 | 42.5 | 0.2 |
| −1 1 12 | 1.7650 | 51.75 | 2 | 192.9 | 1.3 | 42.3 | 0.2 |
| 2 1 12 | 1.7648 | 51.76 | 2 | 192.4 | 1.3 | 41.9 | 0.2 |
| 2 1 −12 | 1.7647 | 51.76 | 2 | 193.0 | 1.3 | 41.3 | 0.2 |
| 1 −1 12 | 1.7646 | 51.77 | 2 | 192.5 | 1.3 | 40.9 | 0.2 |
| 1 2 −12 | 1.7645 | 51.77 | 2 | 192.4 | 1.3 | 40.5 | 0.2 |
| 1 2 16 | 1.6983 | 53.95 | 2 | 232.3 | 1.7 | 100.2 | 1.2 |
| −1 1 16 | 1.6982 | 53.95 | 2 | 234.2 | 1.7 | 100.5 | 1.2 |
| 2 1 16 | 1.6980 | 53.96 | 2 | 235.5 | 1.8 | 100.4 | 1.2 |
| 2 1 −16 | 1.6979 | 53.96 | 2 | 238.1 | 1.8 | 100.6 | 1.2 |
| 1 −1 16 | 1.6977 | 53.97 | 2 | 239.3 | 1.8 | 100.5 | 1.2 |
| 1 2 −16 | 1.6977 | 53.97 | 2 | 239.9 | 1.8 | 100.3 | 1.2 |
| 0 0 40 | 1.6485 | 55.72 | 2 | 773.5 | 17.6 | 199.6 | 4.6 |
| 1 2 20 | 1.6227 | 56.68 | 2 | 648.9 | 11.9 | 28.1 | 0.1 |
| −1 1 20 | 1.6226 | 56.69 | 2 | 651.4 | 12.0 | 28.3 | 0.1 |
| 2 1 20 | 1.6224 | 56.69 | 2 | 650.9 | 12.0 | 28.3 | 0.1 |
| 2 1 −20 | 1.6222 | 56.70 | 2 | 652.7 | 12.1 | 28.4 | 0.1 |
| 1 −1 20 | 1.6220 | 56.71 | 2 | 652.0 | 12.0 | 28.4 | 0.1 |
| 1 2 −20 | 1.6219 | 56.71 | 2 | 651.3 | 12.0 | 28.3 | 0.1 |
| 0 2 −1 | 1.6134 | 57.04 | 2 | 352.7 | 3.5 | 62.5 | 0.4 |
| 2 2 1 | 1.6134 | 57.04 | 2 | 343.6 | 3.3 | 62.3 | 0.4 |
| 2 0 −1 | 1.6133 | 57.04 | 2 | 355.9 | 3.5 | 64.0 | 0.5 |
| 2 2 9 | 1.5762 | 58.51 | 2 | 462.1 | 5.6 | 59.4 | 0.4 |
| 2 0 −9 | 1.5761 | 58.52 | 2 | 479.8 | 6.1 | 62.0 | 0.4 |
| 0 2 −9 | 1.5759 | 58.52 | 2 | 477.6 | 6.0 | 62.1 | 0.4 |
| 0 2 10 | 1.5678 | 58.86 | 2 | 259.2 | 1.7 | 72.1 | 0.5 |
| 2 2 10 | 1.5677 | 58.86 | 2 | 278.6 | 2.0 | 48.0 | 0.2 |
| 2 0 −10 | 1.5676 | 58.86 | 2 | 253.8 | 1.7 | 44.3 | 0.2 |
| 2 0 10 | 1.5675 | 58.87 | 2 | 262.5 | 1.8 | 73.2 | 0.6 |
| 2 2 −10 | 1.5674 | 58.87 | 2 | 292.6 | 2.2 | 82.2 | 0.7 |
| 0 2 −10 | 1.5674 | 58.87 | 2 | 252.0 | 1.7 | 44.2 | 0.2 |
| 0 2 11 | 1.5586 | 59.24 | 2 | 581.8 | 8.7 | 183.1 | 3.5 |
| 2 0 11 | 1.5583 | 59.25 | 2 | 585.8 | 8.8 | 184.8 | 3.5 |
| 2 2 −11 | 1.5582 | 59.25 | 2 | 566.8 | 8.2 | 179.0 | 3.3 |
| 1 2 24 | 1.5426 | 59.91 | 2 | 233.5 | 1.4 | 73.1 | 0.5 |
| −1 1 24 | 1.5425 | 59.92 | 2 | 233.4 | 1.4 | 73.3 | 0.5 |
| 2 1 24 | 1.5423 | 59.93 | 2 | 231.6 | 1.3 | 73.1 | 0.5 |
| 2 1 −24 | 1.5421 | 59.94 | 2 | 230.1 | 1.3 | 73.2 | 0.5 |
| 1 −1 24 | 1.5419 | 59.94 | 2 | 228.2 | 1.3 | 73.0 | 0.5 |
| 1 2 −24 | 1.5419 | 59.95 | 2 | 226.9 | 1.3 | 72.9 | 0.5 |
| 2 2 13 | 1.5380 | 60.11 | 2 | 235.2 | 1.4 | 100.2 | 1.0 |
| 2 0 −13 | 1.5379 | 60.12 | 2 | 241.6 | 1.4 | 103.5 | 1.1 |
| 0 2 −13 | 1.5377 | 60.13 | 2 | 236.5 | 1.4 | 102.2 | 1.1 |
| 1 1 39 | 1.4979 | 61.89 | 2 | 392.8 | 3.6 | 108.4 | 1.1 |
| 1 0 −39 | 1.4978 | 61.90 | 2 | 388.3 | 3.5 | 107.6 | 1.1 |
| 0 1 −39 | 1.4974 | 61.92 | 2 | 389.2 | 3.5 | 108.3 | 1.1 |
| 0 2 19 | 1.4637 | 63.51 | 2 | 344.1 | 2.6 | 111.0 | 1.2 |
| 2 0 19 | 1.4632 | 63.53 | 2 | 345.5 | 2.6 | 111.2 | 1.2 |
| 2 2 −19 | 1.4631 | 63.53 | 2 | 333.6 | 2.4 | 107.2 | 1.1 |
| 0 1 41 | 1.4398 | 64.69 | 2 | 267.5 | 1.5 | 74.6 | 0.5 |
| 1 0 41 | 1.4394 | 64.71 | 2 | 267.2 | 1.5 | 74.2 | 0.5 |
| 1 1 −41 | 1.4393 | 64.72 | 2 | 272.2 | 1.6 | 75.4 | 0.5 |
| 2 2 21 | 1.4356 | 64.90 | 2 | 329.8 | 2.3 | 105.7 | 1.0 |
| 2 0 −21 | 1.4354 | 64.91 | 2 | 344.1 | 2.5 | 110.6 | 1.1 |
| 0 2 −21 | 1.4351 | 64.93 | 2 | 342.9 | 2.5 | 110.9 | 1.1 |

### Limits

As a test, six supercells were drawn from the harmonic phonons' own distribution of displacements, with zero-point motion. This is the rms force that the harmonic constants miss in them, as a share of the whole, at the first of 100, 300 and 600 K where it passes 40%. The test's supercell is smaller than the phonons', and has harmonic constants of its own. A large share need not shift an element's mean frequency much.

| T (K) | All atoms of S4 | H | Cl | Tb |
| --- | --- | --- | --- | --- |
| 100 | 31% | 26% | 18% | 41% |

Texture, absorption, anomalous scattering and diffuse scattering are left out. With the force constants interpolated between the supercell's own wave vectors, S4 has imaginary modes down to 6.96i THz, which are left out of any sum that meets them. At q = (−1/3, 1/3, −1/3) in the conventional cell's reciprocal axes, interpolation gives 6.96i THz, and a supercell that holds that wave vector gives 6.91i THz. So the structure may distort when cold, and values that hang on the lowest modes are unsure. For Tb in S4 41% of the rms force isn't harmonic at 100 K, so that element's motion is rough from there. No separate long-range electric term is added to the phonons, so the splitting of longitudinal from transverse optical modes is missing at Γ and rough near it. Ordinary hydrogen gives neutrons a large incoherent background, and the deuteride's strengths would differ.

## Local structure and the atoms' vibrations of polymorph S4

The phonons here are calculated in the learned interatomic potential that was used for the structure search.

Total scattering and X-ray absorption fine structure see distances between atoms, blurred by vibration. Neighbours tend to move together, so the blur is less than their separate motions would give. For two atoms joined by the unit vector d, the mean square relative displacement is σ² = d·U₁·d + d·U₂·d − 2⟨(d·u₁)(d·u₂)⟩, where U is an atom's own mean square displacement and the last term is summed over all the phonons with their phases.

### Polymorph S4

The phonons are the learned potential's, from a supercell of 3392 atoms and a mesh of 18×18×2 wave vectors. Distances are those of its static structure, with no thermal expansion.

#### Near contacts

Each row is a set of contacts that symmetry makes equal, in the first shell of its two elements. Two elements are listed if their shortest distance is within 1.25 times the larger of their nearest-neighbour distances. A shell ends at the widest gap in their distances that begins within 1.35 times the shortest. σ² is in Å². The last column is the share of the two atoms' separate motion at 300 K that their moving together removes.

| Pair | Length (Å) | In the primitive cell | σ² at 20 K | σ² at 100 K | σ² at 200 K | σ² at 300 K | σ² at 450 K | σ² at 600 K | Correlation |
| --- | --- | --- | --- | --- | --- | --- | --- | --- | --- |
| H–H | 2.063 | 2 | 0.0269 | 0.0272 | 0.0276 | 0.0281 | 0.0297 | 0.0322 | 23% |
| H–H | 2.063 | 2 | 0.0269 | 0.0272 | 0.0276 | 0.0281 | 0.0297 | 0.0321 | 23% |
| H–H | 2.063 | 2 | 0.0269 | 0.0272 | 0.0276 | 0.0281 | 0.0297 | 0.0321 | 23% |
| H–H | 2.063 | 2 | 0.0269 | 0.0272 | 0.0276 | 0.0281 | 0.0297 | 0.0321 | 23% |
| H–H | 2.242 | 6 | 0.0300 | 0.0301 | 0.0305 | 0.0313 | 0.0336 | 0.0372 | 22% |
| H–H | 2.242 | 6 | 0.0300 | 0.0301 | 0.0305 | 0.0313 | 0.0337 | 0.0372 | 22% |
| H–H | 2.242 | 6 | 0.0300 | 0.0301 | 0.0305 | 0.0313 | 0.0337 | 0.0372 | 22% |
| H–H | 2.242 | 6 | 0.0300 | 0.0301 | 0.0305 | 0.0313 | 0.0337 | 0.0372 | 22% |
| H–H | 2.344 | 6 | 0.0330 | 0.0334 | 0.0344 | 0.0363 | 0.0407 | 0.0465 | 28% |
| H–H | 2.344 | 6 | 0.0330 | 0.0334 | 0.0344 | 0.0364 | 0.0407 | 0.0465 | 28% |
| H–H | 2.344 | 6 | 0.0330 | 0.0334 | 0.0344 | 0.0364 | 0.0407 | 0.0465 | 28% |
| H–H | 2.344 | 6 | 0.0331 | 0.0334 | 0.0344 | 0.0364 | 0.0407 | 0.0465 | 28% |
| H–H | 2.379 | 6 | 0.0337 | 0.0342 | 0.0356 | 0.0379 | 0.0430 | 0.0495 | 26% |
| H–H | 2.379 | 6 | 0.0337 | 0.0342 | 0.0356 | 0.0380 | 0.0430 | 0.0495 | 26% |
| H–H | 2.379 | 6 | 0.0337 | 0.0342 | 0.0356 | 0.0380 | 0.0430 | 0.0495 | 26% |
| H–H | 2.379 | 6 | 0.0337 | 0.0342 | 0.0356 | 0.0380 | 0.0430 | 0.0495 | 26% |
| H–H | 2.450 | 6 | 0.0341 | 0.0344 | 0.0350 | 0.0363 | 0.0399 | 0.0450 | 19% |
| H–H | 2.450 | 6 | 0.0341 | 0.0344 | 0.0350 | 0.0363 | 0.0399 | 0.0450 | 19% |
| H–H | 2.450 | 6 | 0.0341 | 0.0344 | 0.0350 | 0.0363 | 0.0399 | 0.0450 | 19% |
| H–H | 2.450 | 6 | 0.0341 | 0.0344 | 0.0350 | 0.0363 | 0.0399 | 0.0450 | 19% |
| H–H | 2.452 | 6 | 0.0347 | 0.0349 | 0.0356 | 0.0371 | 0.0409 | 0.0463 | 23% |
| H–H | 2.452 | 6 | 0.0347 | 0.0349 | 0.0356 | 0.0371 | 0.0409 | 0.0463 | 23% |
| H–Cl | 2.767 | 2 | 0.0162 | 0.0164 | 0.0172 | 0.0182 | 0.0203 | 0.0230 | 32% |
| H–Cl | 2.767 | 2 | 0.0162 | 0.0164 | 0.0172 | 0.0182 | 0.0203 | 0.0230 | 32% |
| H–Cl | 2.767 | 2 | 0.0162 | 0.0164 | 0.0172 | 0.0182 | 0.0203 | 0.0230 | 32% |
| H–Cl | 2.767 | 2 | 0.0162 | 0.0164 | 0.0172 | 0.0182 | 0.0203 | 0.0230 | 32% |
| H–Cl | 2.951 | 6 | 0.0216 | 0.0221 | 0.0239 | 0.0267 | 0.0323 | 0.0389 | 26% |
| H–Cl | 2.951 | 6 | 0.0216 | 0.0221 | 0.0239 | 0.0267 | 0.0323 | 0.0389 | 26% |
| H–Cl | 2.951 | 6 | 0.0216 | 0.0221 | 0.0239 | 0.0267 | 0.0323 | 0.0389 | 26% |
| H–Cl | 2.952 | 6 | 0.0217 | 0.0222 | 0.0240 | 0.0268 | 0.0325 | 0.0390 | 26% |
| Tb–H | 2.124 | 6 | 0.0125 | 0.0126 | 0.0129 | 0.0132 | 0.0140 | 0.0151 | 32% |
| Tb–H | 2.124 | 6 | 0.0125 | 0.0126 | 0.0129 | 0.0132 | 0.0140 | 0.0151 | 32% |
| Tb–H | 2.124 | 6 | 0.0125 | 0.0126 | 0.0129 | 0.0132 | 0.0140 | 0.0151 | 32% |
| Tb–H | 2.124 | 6 | 0.0125 | 0.0126 | 0.0129 | 0.0132 | 0.0140 | 0.0151 | 32% |
| Tb–H | 2.141 | 6 | 0.0132 | 0.0133 | 0.0136 | 0.0140 | 0.0149 | 0.0163 | 32% |
| Tb–H | 2.141 | 6 | 0.0132 | 0.0133 | 0.0136 | 0.0140 | 0.0149 | 0.0163 | 31% |
| Tb–H | 2.141 | 6 | 0.0132 | 0.0133 | 0.0136 | 0.0140 | 0.0149 | 0.0163 | 31% |
| Tb–H | 2.141 | 6 | 0.0132 | 0.0133 | 0.0136 | 0.0140 | 0.0149 | 0.0163 | 31% |
| Tb–H | 2.208 | 2 | 0.0145 | 0.0147 | 0.0151 | 0.0155 | 0.0167 | 0.0185 | 39% |
| Tb–H | 2.208 | 2 | 0.0145 | 0.0147 | 0.0151 | 0.0155 | 0.0167 | 0.0185 | 39% |
| Tb–H | 2.208 | 2 | 0.0145 | 0.0147 | 0.0151 | 0.0155 | 0.0167 | 0.0185 | 39% |
| Tb–H | 2.208 | 2 | 0.0145 | 0.0147 | 0.0151 | 0.0155 | 0.0167 | 0.0185 | 39% |
| Tb–H | 2.249 | 2 | 0.0151 | 0.0153 | 0.0158 | 0.0165 | 0.0179 | 0.0200 | 32% |
| Tb–H | 2.249 | 2 | 0.0151 | 0.0153 | 0.0158 | 0.0164 | 0.0179 | 0.0200 | 32% |
| Tb–H | 2.249 | 2 | 0.0151 | 0.0153 | 0.0158 | 0.0165 | 0.0179 | 0.0200 | 33% |
| Tb–H | 2.249 | 2 | 0.0151 | 0.0153 | 0.0158 | 0.0164 | 0.0179 | 0.0200 | 32% |
| Tb–H | 2.261 | 2 | 0.0152 | 0.0155 | 0.0161 | 0.0168 | 0.0184 | 0.0207 | 32% |
| Tb–H | 2.261 | 2 | 0.0152 | 0.0155 | 0.0160 | 0.0168 | 0.0184 | 0.0206 | 32% |
| Tb–H | 2.261 | 2 | 0.0152 | 0.0155 | 0.0160 | 0.0168 | 0.0184 | 0.0206 | 32% |
| Tb–H | 2.261 | 2 | 0.0152 | 0.0155 | 0.0160 | 0.0168 | 0.0184 | 0.0206 | 32% |
| Tb–H | 2.342 | 6 | 0.0194 | 0.0198 | 0.0209 | 0.0226 | 0.0261 | 0.0306 | 16% |
| Tb–H | 2.342 | 6 | 0.0194 | 0.0198 | 0.0209 | 0.0226 | 0.0261 | 0.0306 | 16% |
| Tb–H | 2.342 | 6 | 0.0194 | 0.0198 | 0.0209 | 0.0226 | 0.0261 | 0.0306 | 16% |
| Tb–H | 2.342 | 6 | 0.0194 | 0.0198 | 0.0209 | 0.0226 | 0.0261 | 0.0306 | 16% |
| Tb–H | 2.358 | 6 | 0.0206 | 0.0213 | 0.0230 | 0.0255 | 0.0304 | 0.0362 | 13% |
| Tb–H | 2.358 | 6 | 0.0206 | 0.0213 | 0.0230 | 0.0255 | 0.0304 | 0.0362 | 13% |
| Tb–H | 2.358 | 6 | 0.0206 | 0.0213 | 0.0230 | 0.0255 | 0.0304 | 0.0362 | 13% |
| Tb–H | 2.358 | 6 | 0.0206 | 0.0213 | 0.0230 | 0.0255 | 0.0304 | 0.0362 | 13% |
| Tb–H | 2.365 | 6 | 0.0204 | 0.0209 | 0.0224 | 0.0246 | 0.0291 | 0.0344 | 14% |
| Tb–H | 2.365 | 6 | 0.0204 | 0.0210 | 0.0225 | 0.0246 | 0.0291 | 0.0345 | 14% |
| Tb–H | 2.365 | 6 | 0.0204 | 0.0210 | 0.0224 | 0.0246 | 0.0291 | 0.0345 | 14% |
| Tb–H | 2.365 | 6 | 0.0204 | 0.0210 | 0.0225 | 0.0246 | 0.0291 | 0.0345 | 14% |
| Tb–Cl | 2.771 | 6 | 0.0029 | 0.0034 | 0.0050 | 0.0069 | 0.0100 | 0.0131 | 55% |
| Tb–Cl | 2.771 | 6 | 0.0029 | 0.0034 | 0.0049 | 0.0069 | 0.0099 | 0.0130 | 54% |
| Tb–Cl | 2.771 | 6 | 0.0029 | 0.0034 | 0.0049 | 0.0069 | 0.0099 | 0.0130 | 54% |
| Tb–Cl | 2.771 | 6 | 0.0029 | 0.0034 | 0.0049 | 0.0069 | 0.0099 | 0.0130 | 54% |

Where a shell is narrow, a measurement sees its thermal σ² and the static variance of its lengths added together. By kind, and split at any gap of over 0.2 Å, these are:

| Pair | Contacts in the primitive cell | Mean length (Å) | Static variance (Å²) | Thermal σ² at 20 K (Å²) | At 300 K | Range of lengths (Å) | Range of σ² at 300 K |
| --- | --- | --- | --- | --- | --- | --- | --- |
| H–H | 116 | 2.344 | 0.0114 | 0.0325 | 0.0351 | 2.063 to 2.452 | 0.0281 to 0.0380 |
| H–Cl | 32 | 2.905 | 0.0064 | 0.0203 | 0.0246 | 2.767 to 2.952 | 0.0182 to 0.0268 |
| Tb–H | 144 | 2.262 | 0.0102 | 0.0168 | 0.0194 | 2.124 to 2.365 | 0.0132 to 0.0255 |
| Tb–Cl | 24 | 2.771 | 0.0000 | 0.0029 | 0.0069 | 2.771 to 2.771 | 0.0069 to 0.0069 |

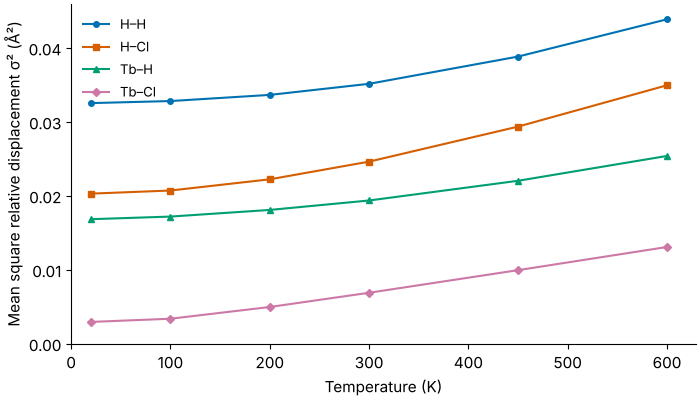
The mean σ² of each kind of near contact in S4. A stiff bond has a small value that rises slowly.

#### Pair distribution

Every pair within 13.5 Å adds a Gaussian of variance σ² at its distance. With ρᵢⱼ(r) the pairs of two elements per Å and per atom, each counted from both of its atoms, ρ the atoms per Å³ and w an element's weight, G(r) = Σ wᵢ·wⱼ·ρᵢⱼ(r)/(⟨w⟩²·r) − 4πr·ρ. Here ρ = 1/11.934. For X-rays w is taken as the atomic number. At 300 K, in 1/Å²:

| r (Å) | X-rays |
| --- | --- |
| 1.20 | −1.26 |
| 1.30 | −1.37 |
| 1.40 | −1.47 |
| 1.50 | −1.58 |
| 1.60 | −1.68 |
| 1.70 | −1.79 |
| 1.80 | −1.88 |
| 1.90 | −1.92 |
| 2.00 | −1.78 |
| 2.10 | −1.54 |
| 2.20 | −1.49 |
| 2.30 | −1.68 |
| 2.40 | −2.00 |
| 2.50 | −2.31 |
| 2.60 | −2.10 |
| 2.70 | 0.04 |
| 2.80 | 0.81 |
| 2.90 | −1.87 |
| 3.00 | −3.04 |
| 3.10 | −3.24 |
| 3.20 | −3.35 |
| 3.30 | −3.43 |
| 3.40 | −3.41 |
| 3.50 | −2.01 |
| 3.60 | 11.88 |
| 3.70 | 23.67 |
| 3.80 | 12.29 |
| 3.90 | 12.43 |
| 4.00 | 2.42 |
| 4.10 | −3.24 |
| 4.20 | −3.60 |
| 4.30 | −3.52 |
| 4.40 | −3.51 |
| 4.50 | −3.07 |
| 4.60 | −2.70 |
| 4.70 | −3.48 |
| 4.80 | −4.47 |
| 4.90 | −4.66 |
| 5.00 | −4.13 |
| 5.10 | −3.54 |
| 5.20 | −1.27 |
| 5.30 | 4.79 |
| 5.40 | 4.35 |
| 5.50 | −2.41 |
| 5.60 | −4.69 |
| 5.70 | −4.46 |
| 5.80 | −3.30 |
| 5.90 | −2.52 |
| 6.00 | −3.38 |
| 6.10 | −3.68 |
| 6.20 | −0.94 |
| 6.30 | 8.42 |
| 6.40 | 19.86 |
| 6.50 | 18.93 |
| 6.60 | 4.74 |
| 6.70 | −4.67 |
| 6.80 | −6.15 |
| 6.90 | −6.26 |
| 7.00 | −6.67 |
| 7.10 | −6.82 |
| 7.20 | −4.37 |
| 7.30 | 5.52 |
| 7.40 | 13.19 |
| 7.50 | 9.03 |
| 7.60 | 0.02 |
| 7.70 | −4.64 |
| 7.80 | −4.54 |
| 7.90 | −4.49 |
| 8.00 | −5.01 |

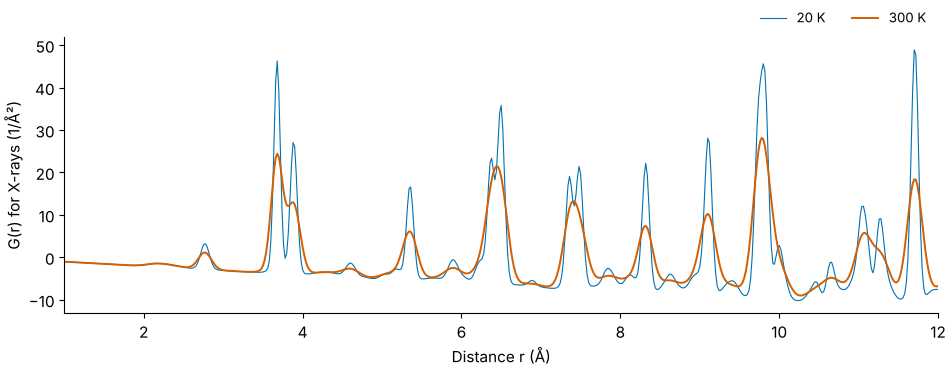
The reduced pair distribution function of S4 at 20 and 300 K, weighted for X-rays. The peaks' widths come from harmonic vibration alone, with no instrument's blur.

#### Kinetic energies and isotopes

An atom's kinetic energy K is half of its share of every mode's energy, and its mean force constant is its mass times its mean square angular frequency. K exceeds the classical 3kT/2 by an amount that, when hot, goes as the force constant over the mass, so among one element's sites the stiffest draws the heavy isotopes most. Modes too soft to count elsewhere are given their classical energy here. For a nominal isotope one unit heavier than the element's mean mass m, whether or not it has one, ln β = (K/kT − 3/2)/(m + 1), to first order in the mass. For the first site below at 300 K that is (93.099/25.852 − 1.5)/(1.01 + 1) = 1046.44×10⁻³. Between two phases at equilibrium the difference of their 1000 ln β is the vibrational part of the fractionation, per thousand. In the heaviest elements the nucleus's size matters more.

| Element | Atoms | Nearest neighbour (Å) | K at 20 K (meV) | K at 300 K | K at 600 K | Force constant (N/m) | 1000 ln β at 300 K | At 600 K |
| --- | --- | --- | --- | --- | --- | --- | --- | --- |
| H | 2 | 2.242 | 90.944 | 93.099 | 110.992 | 59 | 1046.44 | 322.05 |
| H | 2 | 2.063 | 88.970 | 91.481 | 109.989 | 57 | 1015.26 | 312.39 |
| H | 2 | 2.141 | 102.697 | 105.203 | 120.982 | 80 | 1279.60 | 418.28 |
| H | 2 | 2.063 | 87.983 | 90.633 | 109.355 | 56 | 998.93 | 306.28 |
| H | 2 | 2.124 | 99.528 | 104.270 | 121.162 | 81 | 1261.62 | 420.01 |
| H | 2 | 2.242 | 90.939 | 93.095 | 110.989 | 59 | 1046.35 | 322.03 |
| H | 2 | 2.063 | 88.958 | 91.471 | 109.982 | 57 | 1015.06 | 312.32 |
| H | 2 | 2.141 | 102.764 | 105.265 | 121.029 | 80 | 1280.80 | 418.73 |
| H | 2 | 2.141 | 102.769 | 105.269 | 121.031 | 80 | 1280.86 | 418.75 |
| H | 2 | 2.063 | 87.982 | 90.632 | 109.354 | 56 | 998.90 | 306.28 |
| H | 2 | 2.063 | 88.956 | 91.470 | 109.981 | 57 | 1015.04 | 312.31 |
| H | 2 | 2.124 | 99.522 | 104.268 | 121.162 | 81 | 1261.58 | 420.01 |
| H | 2 | 2.063 | 87.982 | 90.632 | 109.354 | 56 | 998.90 | 306.27 |
| H | 2 | 2.124 | 99.522 | 104.268 | 121.162 | 81 | 1261.60 | 420.01 |
| H | 2 | 2.242 | 90.940 | 93.096 | 110.990 | 59 | 1046.38 | 322.04 |
| H | 2 | 2.242 | 90.937 | 93.093 | 110.988 | 59 | 1046.32 | 322.01 |
| H | 2 | 2.063 | 88.955 | 91.469 | 109.980 | 57 | 1015.02 | 312.31 |
| H | 2 | 2.141 | 102.767 | 105.267 | 121.030 | 80 | 1280.83 | 418.74 |
| H | 2 | 2.063 | 87.981 | 90.631 | 109.353 | 56 | 998.89 | 306.27 |
| H | 2 | 2.124 | 99.519 | 104.266 | 121.160 | 81 | 1261.55 | 419.99 |
| Cl | 2 | 2.767 | 17.450 | 41.583 | 78.985 | 81 | 2.98 | 0.76 |
| Cl | 2 | 2.767 | 17.524 | 41.604 | 78.996 | 82 | 3.00 | 0.76 |
| Cl | 2 | 2.767 | 17.524 | 41.604 | 78.996 | 82 | 3.00 | 0.76 |
| Cl | 2 | 2.767 | 17.524 | 41.604 | 78.996 | 82 | 3.00 | 0.76 |
| Tb | 2 | 2.141 | 12.146 | 40.355 | 78.380 | 213 | 0.38 | 0.10 |
| Tb | 2 | 2.124 | 11.649 | 40.200 | 78.305 | 194 | 0.34 | 0.09 |
| Tb | 2 | 2.141 | 12.155 | 40.357 | 78.381 | 213 | 0.38 | 0.10 |
| Tb | 2 | 2.141 | 12.155 | 40.357 | 78.381 | 213 | 0.38 | 0.10 |
| Tb | 2 | 2.124 | 11.650 | 40.200 | 78.305 | 194 | 0.34 | 0.09 |
| Tb | 2 | 2.124 | 11.650 | 40.200 | 78.305 | 194 | 0.34 | 0.09 |
| Tb | 2 | 2.141 | 12.155 | 40.357 | 78.381 | 213 | 0.38 | 0.10 |
| Tb | 2 | 2.124 | 11.650 | 40.200 | 78.305 | 194 | 0.34 | 0.09 |

### Limits

As a test, six supercells were drawn from the harmonic phonons' own distribution of displacements, with zero-point motion. This is the rms force that the harmonic constants miss in them, as a share of the whole, at the first of 100, 300 and 600 K where it passes 40%. The test's supercell is smaller than the phonons', and has harmonic constants of its own. A large share need not shift an element's mean frequency much.

| T (K) | All atoms of S4 | H | Cl | Tb |
| --- | --- | --- | --- | --- |
| 100 | 31% | 26% | 18% | 41% |

The motion is harmonic, so the peaks are symmetric. These values have no error bar of their own. With the force constants interpolated between the supercell's own wave vectors, S4 has imaginary modes down to 6.96i THz, which are left out of any sum that meets them. At q = (−1/3, 1/3, −1/3) in the conventional cell's reciprocal axes, interpolation gives 6.96i THz, and a supercell that holds that wave vector gives 6.91i THz. So the structure may distort when cold, and values that hang on the lowest modes are unsure. For Tb in S4 41% of the rms force isn't harmonic at 100 K, so that element's motion is rough from there. No separate long-range electric term is added to the phonons, so the splitting of longitudinal from transverse optical modes is missing at Γ and rough near it. A shell ends at the widest gap in its distances that begins within 1.35 times the shortest. For loose contacts a small change of structure can move that end far, so their counts and means can't be compared between polymorphs. The H–H contacts stop at 2.452 Å, and the next is at 2.875 Å. The H–Cl contacts stop at 2.952 Å, and the next is at 4.519 Å. No G(r) is given for neutrons, since the mean scattering length that divides it is near zero or isn't tabulated. Hydrogen's ln β is rough, since it is first order in a mass that doubles.

## Carrier masses of Tb2H5Cl (S4)

The bands are VASP's, in r²SCAN, with a Hubbard U where the polymorph has one.

The values are those of state S4, which stands for the polymorph.

### The bands

The cell, in Å, is the one relaxed in r²SCAN+rVV10, with 64 atoms. Tensors below are in its Cartesian frame, directions in square brackets are the nearest short multiples of its vectors, within 8°, and k-points are fractions of its reciprocal vectors.

```
    3.6933     0.0000    -0.0003
    1.8466     3.1983    -0.0005
    0.0397    -0.0030    65.4017
```

The density was found in r²SCAN without spin–orbit coupling, in VASP, with plane waves to 500 eV on an 8×8×2 mesh. rVV10, which serves the forces, is left out.

VASP printed these iterations, with the energy, its change and the residuals:

```
       N       E                     dE             d eps       ncg     rms          rms(c)
DAV:   1    -0.753982769589E+03   -0.75398E+03   -0.82900E+00 29535   0.882E+00    0.457E+00
DAV:   2    -0.753993805689E+03   -0.11036E-01   -0.72000E-01 29490   0.205E+00    0.338E+00
DAV:   3    -0.753970930854E+03    0.22875E-01   -0.71074E-02 33930   0.987E-01    0.181E+00
DAV:   4    -0.753970730106E+03    0.20075E-03   -0.44427E-02 30990   0.821E-01    0.461E-01
DAV:   5    -0.753972297644E+03   -0.15675E-02   -0.27702E-02 30525   0.400E-01    0.396E-01
DAV:   6    -0.753972358390E+03   -0.60745E-04   -0.19080E-03 31470   0.104E-01    0.233E-01
DAV:   7    -0.753972319409E+03    0.38980E-04   -0.24993E-04 27270   0.399E-02    0.158E-01
DAV:   8    -0.753972260203E+03    0.59207E-04   -0.65947E-05 20985   0.379E-02    0.453E-02
DAV:   9    -0.753972257539E+03    0.26633E-05   -0.54404E-05 16830   0.195E-02
   1 F= -.75397226E+03 E0= -.75397226E+03  d E =-.727211E-12
```

Transport needs the bands' slopes within a few kT of each edge, which a uniform mesh smooths over where a valley is narrow. So the levels were found on a 12×12×2 mesh. No band bends sharply enough near an edge to need a finer spacing there. The mesh has 148 distinct k-points. 12 valence and 4 conduction bands come within 1.2 eV of the edges, and BoltzTraP2 fitted each by a Fourier series that reaches 241 Å in real space. The density, the levels and the fit took 4854 s on 60 CPUs (AMD EPYC).

These are the levels in eV that VASP returned at the 28 k-points that come nearest to either edge, with the nearest first. V1 is the highest valence level and C1 the lowest conduction level.

| k | V3 | V2 | V1 | C1 | C2 | C3 |
| --- | --- | --- | --- | --- | --- | --- |
| (0, 0, 0.5) | 2.9773 | 2.9807 | 2.9825 | 4.7747 | 4.7755 | 4.7766 |
| (0.333, −0.333, 0) | −0.4183 | −0.4053 | −0.4043 | 3.3541 | 3.3560 | 3.3563 |
| (0.333, −0.333, 0.5) | −0.4189 | −0.4064 | −0.4054 | 3.3541 | 3.3560 | 3.3563 |
| (0, 0, 0) | 2.9771 | 2.9805 | 2.9823 | 4.7747 | 4.7755 | 4.7766 |
| (0.25, −0.417, 0) | −0.2616 | −0.2395 | −0.2367 | 3.5457 | 3.5495 | 3.5523 |
| (0.25, −0.417, 0.5) | −0.2528 | −0.2483 | −0.2333 | 3.5457 | 3.5494 | 3.5523 |
| (0.333, −0.417, 0) | −0.2621 | −0.2398 | −0.2367 | 3.5457 | 3.5494 | 3.5523 |
| (0.333, −0.417, 0.5) | −0.2535 | −0.2481 | −0.2334 | 3.5457 | 3.5493 | 3.5524 |
| (0.417, −0.333, 0) | −0.2622 | −0.2399 | −0.2368 | 3.5457 | 3.5493 | 3.5524 |
| (0.25, −0.333, 0) | −0.2617 | −0.2394 | −0.2369 | 3.5458 | 3.5494 | 3.5523 |
| (0.25, −0.333, 0.5) | −0.2530 | −0.2482 | −0.2333 | 3.5458 | 3.5493 | 3.5524 |
| (0.333, −0.25, 0) | −0.2621 | −0.2397 | −0.2378 | 3.5458 | 3.5495 | 3.5524 |
| (0.333, −0.25, 0.5) | −0.2530 | −0.2490 | −0.2341 | 3.5458 | 3.5494 | 3.5524 |
| (0.417, −0.333, 0.5) | −0.2538 | −0.2482 | −0.2336 | 3.5458 | 3.5493 | 3.5524 |
| (0.417, −0.25, 0) | −0.2621 | −0.2400 | −0.2378 | 3.5458 | 3.5495 | 3.5524 |
| (0.417, −0.25, 0.5) | −0.2532 | −0.2491 | −0.2342 | 3.5458 | 3.5495 | 3.5524 |
| (0.083, 0.083, 0) | 2.5116 | 2.5150 | 2.5173 | 4.8287 | 4.8384 | 4.8413 |
| (0.083, 0.083, 0.5) | 2.5116 | 2.5151 | 2.5173 | 4.8302 | 4.8341 | 4.8467 |
| (0, 0.083, 0) | 2.5118 | 2.5149 | 2.5172 | 4.8288 | 4.8385 | 4.8414 |
| (0, 0.083, 0.5) | 2.5118 | 2.5149 | 2.5172 | 4.8303 | 4.8342 | 4.8468 |
| (0.083, 0, 0) | 2.5116 | 2.5148 | 2.5172 | 4.8286 | 4.8383 | 4.8412 |
| (0.083, 0, 0.5) | 2.5116 | 2.5148 | 2.5172 | 4.8300 | 4.8340 | 4.8466 |
| (0.25, 0.5, 0.5) | −0.0406 | −0.0134 | −0.0108 | 3.8424 | 3.8488 | 3.8531 |
| (0.5, 0.25, 0.5) | −0.0409 | −0.0136 | −0.0114 | 3.8425 | 3.8486 | 3.8532 |
| (0.25, 0.5, 0) | −0.0275 | −0.0253 | −0.0066 | 3.8426 | 3.8481 | 3.8546 |
| (0.25, −0.25, 0.5) | −0.0406 | −0.0131 | −0.0114 | 3.8426 | 3.8485 | 3.8532 |
| (0.5, 0.25, 0) | −0.0276 | −0.0258 | −0.0070 | 3.8426 | 3.8479 | 3.8546 |
| (0.25, −0.25, 0) | −0.0273 | −0.0256 | −0.0068 | 3.8428 | 3.8478 | 3.8547 |

BoltzTraP2 returned 2.9825 eV for the valence band's top and 3.3541 eV for the conduction band's bottom. Their difference is a gap of 0.372 eV, against 0.267 eV in the run that relaxed the cell, which had rVV10 and other settings. The gap is left as it is, with no hybrid's correction.

A series can swing between its points, so 40 further k-points beside the edges were calculated and kept out of the fit:

| k | V1 calculated | V1 fitted | C1 calculated | C1 fitted |
| --- | --- | --- | --- | --- |
| (0.003, −0.002, 0.021) | 2.9801 | 2.9800 | 4.7753 | 4.7754 |
| (0.017, 0.013, −0.056) | 2.9615 | 2.9614 | 4.7806 | 4.7806 |
| (−0.008, 0.008, 0.141) | 2.9663 | 2.9661 | 4.7786 | 4.7793 |
| (0.005, 0.034, −0.113) | 2.8987 | 2.8987 | 4.7959 | 4.7956 |
| (0.003, −0.002, −0.479) | 2.9802 | 2.9802 | 4.7753 | 4.7754 |
| (0.017, 0.013, 0.444) | 2.9615 | 2.9615 | 4.7806 | 4.7806 |
| (−0.008, 0.008, −0.359) | 2.9663 | 2.9662 | 4.7786 | 4.7793 |
| (0.005, 0.034, 0.387) | 2.8987 | 2.8987 | 4.7959 | 4.7956 |
| (0.003, 0.081, 0.021) | 2.5541 | 2.5541 | 4.8339 | 4.8289 |
| (0.017, 0.096, −0.056) | 2.4655 | 2.4656 | 4.8188 | 4.8260 |
| (−0.008, 0.091, 0.141) | 2.4041 | 2.4040 | 4.8125 | 4.8252 |
| (0.005, 0.117, −0.113) | 2.2171 | 2.2169 | 4.7927 | 4.8144 |
| (0.003, 0.081, −0.479) | 2.5541 | 2.5541 | 4.8350 | 4.8303 |
| (0.017, 0.096, 0.444) | 2.4655 | 2.4656 | 4.8204 | 4.8267 |
| (−0.008, 0.091, −0.359) | 2.4041 | 2.4040 | 4.8145 | 4.8258 |
| (0.005, 0.117, 0.387) | 2.2171 | 2.2168 | 4.7935 | 4.8145 |
| (0.087, −0.002, 0.021) | 2.4740 | 2.4739 | 4.8224 | 4.8278 |
| (0.101, 0.013, −0.056) | 2.4105 | 2.4106 | 4.8122 | 4.8243 |
| (0.076, 0.008, 0.141) | 2.6189 | 2.6191 | 4.8417 | 4.8276 |
| (0.088, 0.034, −0.113) | 2.5751 | 2.5758 | 4.8298 | 4.8251 |
| (0.254, −0.419, 0.021) | −0.2341 | −0.2344 | 3.5408 | 3.5404 |
| (0.267, −0.404, −0.056) | −0.2673 | −0.2752 | 3.4809 | 3.4771 |
| (0.242, −0.409, 0.141) | −0.2402 | −0.2416 | 3.5588 | 3.5598 |
| (0.255, −0.383, −0.113) | −0.2764 | −0.2838 | 3.4941 | 3.4917 |
| (0.254, −0.419, −0.479) | −0.2307 | −0.2313 | 3.5407 | 3.5404 |
| (0.267, −0.404, 0.444) | −0.2655 | −0.2736 | 3.4810 | 3.4771 |
| (0.242, −0.409, −0.359) | −0.2421 | −0.2404 | 3.5587 | 3.5598 |
| (0.255, −0.383, 0.387) | −0.2766 | −0.2835 | 3.4943 | 3.4917 |
| (0.254, −0.336, 0.021) | −0.2485 | −0.2504 | 3.5261 | 3.5248 |
| (0.267, −0.32, −0.056) | −0.2523 | −0.2576 | 3.4975 | 3.4942 |
| (0.242, −0.325, 0.141) | −0.2025 | −0.1992 | 3.5995 | 3.6036 |
| (0.255, −0.299, −0.113) | −0.1726 | −0.1700 | 3.6078 | 3.6112 |
| (0.337, −0.336, 0.021) | −0.3971 | −0.4033 | 3.3549 | 3.3547 |
| (0.351, −0.32, −0.056) | −0.3776 | −0.3952 | 3.3609 | 3.3598 |
| (0.326, −0.325, 0.141) | −0.3809 | −0.3974 | 3.3593 | 3.3584 |
| (0.338, −0.299, −0.113) | −0.3474 | −0.3694 | 3.3828 | 3.3796 |
| (0.337, −0.336, −0.479) | −0.3976 | −0.4043 | 3.3549 | 3.3547 |
| (0.351, −0.32, 0.444) | −0.3785 | −0.3957 | 3.3608 | 3.3598 |
| (0.326, −0.325, −0.359) | −0.3817 | −0.3977 | 3.3593 | 3.3584 |
| (0.338, −0.299, 0.387) | −0.3477 | −0.3694 | 3.3829 | 3.3796 |

Over all the bands, weighted by how near each level is to its edge, the root mean square miss is 1.5 meV. The series doesn't overshoot the calculated edges.

### Valleys and band edges

A valley is a minimum of a band's distance from the gap. Minima with a barrier of under 15 meV between them count as one valley, which is placed at a point of symmetry if it holds one, and its depth is that of its lowest point. These lie within 0.3 eV of their edge. Copies are those that symmetry makes, less any that are joined in that way, and more copies or bands hold more carriers at the same energy.

| Carriers | k | Depth (eV) | Copies | Bands |
| --- | --- | --- | --- | --- |
| holes | (0, 0, 0.5) | 0.000 | 1 | 4 |
| holes | (0, 0, 0.5) | 0.116 | 1 | 4 |
| holes | (0, 0, 0) | 0.243 | 1 | 4 |
| electrons | (0.333, −0.333, −0.25) | 0.000 | 2 | 4 |

The highest valence band is 3.39 eV wide among the calculated points, and the lowest conduction band 2.16 eV.

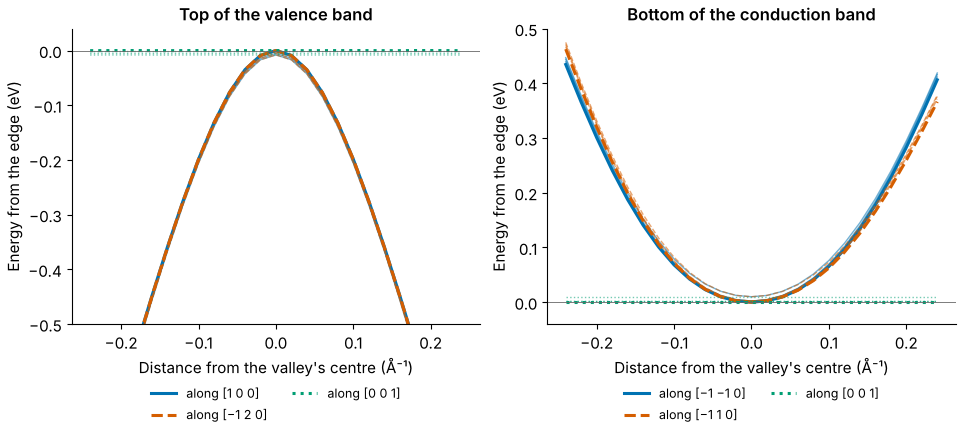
The interpolated bands of Tb2H5Cl (S4) near each edge, in r²SCAN, along the three principal axes of that side's conductivity. Thick lines are the band at the edge, and thin ones any of the next three that come into view. The two panels have their own scales.

The band at the holes' edge, in eV from that edge, through k = (0, 0, 0.5):

| Distance (Å⁻¹) | Along [1 0 0] | Along [−1 2 0] | Along [0 0 1] |
| --- | --- | --- | --- |
| −0.24 | −0.8322 | −0.8335 | −0.0002 |
| −0.22 | −0.7339 | −0.7350 | −0.0001 |
| −0.20 | −0.6364 | −0.6374 | 0.0000 |
| −0.18 | −0.5406 | −0.5415 | 0.0000 |
| −0.16 | −0.4475 | −0.4482 | −0.0002 |
| −0.14 | −0.3584 | −0.3588 | −0.0002 |
| −0.12 | −0.2748 | −0.2751 | −0.0001 |
| −0.10 | −0.1986 | −0.1987 | 0.0000 |
| −0.08 | −0.1318 | −0.1319 | −0.0001 |
| −0.06 | −0.0766 | −0.0766 | −0.0002 |
| −0.04 | −0.0350 | −0.0350 | −0.0002 |
| −0.02 | −0.0089 | −0.0089 | −0.0001 |
| 0.00 | 0.0000 | 0.0000 | 0.0000 |
| 0.02 | −0.0089 | −0.0089 | −0.0001 |
| 0.04 | −0.0350 | −0.0350 | −0.0002 |
| 0.06 | −0.0766 | −0.0766 | −0.0002 |
| 0.08 | −0.1318 | −0.1319 | −0.0001 |
| 0.10 | −0.1986 | −0.1987 | 0.0000 |
| 0.12 | −0.2748 | −0.2751 | −0.0001 |
| 0.14 | −0.3584 | −0.3588 | −0.0002 |
| 0.16 | −0.4475 | −0.4482 | −0.0002 |
| 0.18 | −0.5406 | −0.5415 | 0.0000 |
| 0.20 | −0.6364 | −0.6374 | 0.0000 |
| 0.22 | −0.7339 | −0.7350 | −0.0001 |
| 0.24 | −0.8322 | −0.8335 | −0.0002 |

Its rise is its mean move away from the gap at ±0.04 Å⁻¹, and a parabola has m/mₑ = 3.81 eV Å² × k² over that rise. These masses are the fitted series' at this one point, and the next section's average over all the warm carriers.

| Along | Rise (meV) | Mass (mₑ) |
| --- | --- | --- |
| [1 0 0] | 35.00 | 0.17 |
| [−1 2 0] | 35.00 | 0.17 |
| [0 0 1] | 0.20 | flat |

The band at the electrons' edge, in eV from that edge, through k = (0.333, −0.333, −0.25):

| Distance (Å⁻¹) | Along [−1 −1 0] | Along [−1 1 0] | Along [0 0 1] |
| --- | --- | --- | --- |
| −0.24 | 0.4345 | 0.4626 | 0.0000 |
| −0.22 | 0.3655 | 0.3890 | 0.0000 |
| −0.20 | 0.3007 | 0.3200 | 0.0000 |
| −0.18 | 0.2411 | 0.2564 | 0.0000 |
| −0.16 | 0.1875 | 0.1990 | 0.0000 |
| −0.14 | 0.1407 | 0.1487 | 0.0000 |
| −0.12 | 0.1008 | 0.1060 | 0.0000 |
| −0.10 | 0.0681 | 0.0711 | 0.0000 |
| −0.08 | 0.0422 | 0.0437 | 0.0000 |
| −0.06 | 0.0230 | 0.0236 | 0.0000 |
| −0.04 | 0.0099 | 0.0100 | 0.0000 |
| −0.02 | 0.0024 | 0.0024 | 0.0000 |
| 0.00 | 0.0000 | 0.0000 | 0.0000 |
| 0.02 | 0.0024 | 0.0024 | 0.0000 |
| 0.04 | 0.0097 | 0.0096 | 0.0000 |
| 0.06 | 0.0224 | 0.0218 | 0.0000 |
| 0.08 | 0.0408 | 0.0394 | 0.0000 |
| 0.10 | 0.0654 | 0.0625 | 0.0000 |
| 0.12 | 0.0963 | 0.0914 | 0.0000 |
| 0.14 | 0.1338 | 0.1259 | 0.0000 |
| 0.16 | 0.1776 | 0.1659 | 0.0000 |
| 0.18 | 0.2275 | 0.2106 | 0.0000 |
| 0.20 | 0.2828 | 0.2595 | 0.0000 |
| 0.22 | 0.3428 | 0.3117 | 0.0000 |
| 0.24 | 0.4065 | 0.3664 | 0.0000 |

Its rises and masses are found in the same way.

| Along | Rise (meV) | Mass (mₑ) |
| --- | --- | --- |
| [−1 −1 0] | 9.80 | 0.62 |
| [−1 1 0] | 9.80 | 0.62 |
| [0 0 1] | 0.00 | flat |

### Effective masses

The mass that counts for conduction averages over every valley and band that the carriers occupy. With one time τ between collisions, σ = ne²τ/m, so the calculated σ/τ and n give the tensor 1/m without any knowledge of τ.

For holes at 300 K, BoltzTraP2 returned these densities and conductivities, with σ/τ in 10¹⁶ S/(m s):

| Fermi level into the band (eV) | Holes per cm³ | xx | xy | xz | yy | yz | zz |
| --- | --- | --- | --- | --- | --- | --- | --- |
| −0.170 | 1.42×10¹⁶ | 0.2212 | 0.0000 | 0.0000 | 0.2212 | 0.0000 | 0.0000 |
| −0.150 | 3.09×10¹⁶ | 0.4792 | 0.0000 | 0.0000 | 0.4791 | 0.0000 | 0.0000 |
| −0.130 | 6.68×10¹⁶ | 1.0372 | 0.0000 | −0.0001 | 1.0368 | −0.0001 | 0.0000 |
| −0.110 | 1.44×10¹⁷ | 2.2407 | 0.0001 | −0.0002 | 2.2399 | −0.0002 | 0.0000 |
| −0.090 | 3.11×10¹⁷ | 4.8222 | 0.0002 | −0.0004 | 4.8205 | −0.0005 | 0.0000 |
| −0.070 | 6.63×10¹⁷ | 10.2940 | 0.0004 | −0.0009 | 10.2903 | −0.0010 | 0.0001 |
| −0.050 | 1.39×10¹⁸ | 21.6129 | 0.0007 | −0.0020 | 21.6052 | −0.0021 | 0.0001 |
| −0.030 | 2.84×10¹⁸ | 43.9512 | 0.0013 | −0.0040 | 43.9355 | −0.0043 | 0.0002 |
| −0.010 | 5.49×10¹⁸ | 84.5759 | 0.0020 | −0.0077 | 84.5461 | −0.0083 | 0.0004 |
| +0.010 | 9.79×10¹⁸ | 150.1200 | 0.0010 | −0.0137 | 150.0690 | −0.0148 | 0.0005 |
| +0.030 | 1.59×10¹⁹ | 242.2020 | −0.0050 | −0.0220 | 242.1260 | −0.0238 | 0.0005 |
| +0.050 | 2.37×10¹⁹ | 356.9320 | −0.0188 | −0.0325 | 356.8280 | −0.0351 | 0.0004 |
| +0.070 | 3.28×10¹⁹ | 489.7970 | −0.0377 | −0.0446 | 489.6390 | −0.0482 | 0.0003 |
| +0.090 | 4.31×10¹⁹ | 640.1680 | −0.0511 | −0.0582 | 639.9020 | −0.0630 | 0.0002 |
| +0.110 | 5.48×10¹⁹ | 811.6160 | −0.0600 | −0.0738 | 811.2260 | −0.0799 | 0.0002 |
| +0.130 | 6.80×10¹⁹ | 1008.2000 | −0.0788 | −0.0917 | 1007.7200 | −0.0992 | 0.0001 |

Between those rows, the 1.0×10¹⁷ holes per cm³ of a net doping of 10¹⁷ have this σ/τ, in the same unit:

```
    1.6117     0.0001    -0.0001
    0.0001     1.6111    -0.0002
   -0.0001    -0.0002     0.0000
```

Dividing by ne²/mₑ = 0.2925, also in that unit, gives 1/m in 1/mₑ:

```
    5.511     0.000    -0.001
    0.000     5.509    -0.001
   -0.001    -0.001     0.000
```

Its principal masses are 0.18 along [1 0 0], 0.18 along [−1 2 0] and over 30 along [0 0 1]. The conductivity mass of grains side by side is their harmonic mean, 0.272 mₑ. The Fermi level lies 0.119 eV from the edge, inside the gap, where one parabolic band of free electrons would hold 2.55×10¹⁷ per cm³. The density-of-states mass is therefore (1.04×10¹⁷/2.55×10¹⁷)^(2/3) = 0.549 mₑ.

With four different tenths of the k-points left out of the fit, though never the two at the edges, the conductivity mass is 0.2722, 0.2725, 0.2723 and 0.2789. Its largest change, 0.0066 mₑ, is taken as the error from the sampling.

For electrons at 300 K, BoltzTraP2 returned these densities and conductivities, with σ/τ in 10¹⁶ S/(m s):

| Fermi level into the band (eV) | Electrons per cm³ | xx | xy | xz | yy | yz | zz |
| --- | --- | --- | --- | --- | --- | --- | --- |
| −0.222 | 1.28×10¹⁶ | 0.0656 | 0.0000 | 0.0000 | 0.0656 | 0.0000 | 0.0000 |
| −0.202 | 2.77×10¹⁶ | 0.1421 | 0.0000 | 0.0000 | 0.1421 | 0.0000 | 0.0000 |
| −0.182 | 6.00×10¹⁶ | 0.3080 | 0.0000 | 0.0000 | 0.3080 | 0.0000 | 0.0000 |
| −0.162 | 1.30×10¹⁷ | 0.6673 | 0.0001 | −0.0001 | 0.6673 | −0.0001 | 0.0000 |
| −0.142 | 2.81×10¹⁷ | 1.4451 | 0.0002 | −0.0001 | 1.4450 | −0.0001 | 0.0000 |
| −0.122 | 6.09×10¹⁷ | 3.1257 | 0.0004 | −0.0003 | 3.1254 | −0.0003 | 0.0000 |
| −0.102 | 1.31×10¹⁸ | 6.7440 | 0.0009 | −0.0006 | 6.7434 | −0.0007 | 0.0000 |
| −0.082 | 2.82×10¹⁸ | 14.4740 | 0.0019 | −0.0013 | 14.4727 | −0.0014 | 0.0000 |
| −0.062 | 5.97×10¹⁸ | 30.7233 | 0.0039 | −0.0028 | 30.7204 | −0.0030 | 0.0000 |
| −0.042 | 1.24×10¹⁹ | 63.7915 | 0.0075 | −0.0058 | 63.7850 | −0.0063 | 0.0000 |
| −0.022 | 2.46×10¹⁹ | 127.1560 | 0.0132 | −0.0116 | 127.1410 | −0.0125 | 0.0000 |
| −0.002 | 4.56×10¹⁹ | 237.2360 | 0.0186 | −0.0216 | 237.2050 | −0.0234 | 0.0000 |
| +0.018 | 7.71×10¹⁹ | 404.8870 | 0.0154 | −0.0368 | 404.8230 | −0.0399 | 0.0000 |

Between those rows, the 1.0×10¹⁷ electrons per cm³ of a net doping of 10¹⁷ have this σ/τ, in the same unit:

```
    0.5331     0.0001     0.0000
    0.0001     0.5330    -0.0001
    0.0000    -0.0001     0.0000
```

Dividing by ne²/mₑ = 0.2925, also in that unit, gives 1/m in 1/mₑ:

```
    1.823     0.000     0.000
    0.000     1.822     0.000
    0.000     0.000     0.000
```

Its principal masses are 0.55 along [1 1 0], 0.55 along [−1 1 0] and over 30 along [0 0 1]. The conductivity mass of grains side by side is their harmonic mean, 0.823 mₑ. The Fermi level lies 0.167 eV from the edge, inside the gap, where one parabolic band of free electrons would hold 3.86×10¹⁶ per cm³. The density-of-states mass is therefore (1.04×10¹⁷/3.86×10¹⁶)^(2/3) = 1.93 mₑ.

With four different tenths of the k-points left out of the fit, though never the two at the edges, the conductivity mass is 0.8226, 0.8228, 0.8227 and 0.8228. Its largest change, 4.6×10⁻⁴ mₑ, is taken as the error from the sampling. BoltzTraP2's four fits and sums, for both carriers, took 49 s on 4 CPUs (Intel Xeon @ 2.80GHz).

Hotter carriers reach further from the edge, where a band is no longer a parabola and other valleys begin:

| Carriers | T (K) | Lightest | Middle | Heaviest | Conductivity mass | Density-of-states mass |
| --- | --- | --- | --- | --- | --- | --- |
| holes | 300 | 0.181 | 0.182 | over 30 | 0.272 | 0.549 |
| holes | 600 | 0.187 | 0.187 | over 30 | 0.281 | 0.487 |
| holes | 900 | 0.191 | 0.191 | over 30 | 0.286 | 0.468 |
| electrons | 300 | 0.549 | 0.549 | over 30 | 0.823 | 1.93 |
| electrons | 600 | 0.526 | 0.526 | over 30 | 0.790 | 1.56 |
| electrons | 900 | 0.519 | 0.519 | over 30 | 0.779 | 1.36 |

### The undoped crystal

A band holds carriers as N = 2(m kT/2πħ²)^(3/2) levels at its edge would, with m the density-of-states mass above. Heat then excites nᵢ = √(N_c N_v) exp(−E_g/2kT) of each kind. The gap is 0.372 eV, as these bands have it, with no hybrid's correction, which may make nᵢ too high, and is kept at its value for atoms at rest.

| T (K) | N_c (per cm³) | N_v (per cm³) | E_g/2kT | nᵢ (per cm³) | Fermi level above the valence top (eV) |
| --- | --- | --- | --- | --- | --- |
| 300 | 6.74×10¹⁹ | 1.02×10¹⁹ | 7.19 | 1.99×10¹⁶ | 0.161 |
| 600 | 1.38×10²⁰ | 2.41×10¹⁹ | 3.59 | 1.59×10¹⁸ | 0.141 |
| 900 | 2.07×10²⁰ | 4.18×10¹⁹ | 2.40 | 8.47×10¹⁸ | 0.124 |

### The Hall effect

With one kind of carrier alone, a Hall measurement gives n/r in place of the carriers' density n. With one time between collisions, the factor r is 1 for a single parabolic band, and departs from it where bands are warped or where light and heavy carriers conduct together. The sums were taken on a mesh of 165×165×7. For each carrier, S is the sum of v²(−∂f/∂E) along an axis, in 1/mₑ, and A is that of the slopes times the band's curvature in the plane of two axes, in 1/mₑ². For a field along axis 3, r₃ = A₁₂/(S₁S₂), and likewise for the others. None is given where the carriers would have to move along an axis with a mass over 3, since they would hop. A time that changes with energy would raise r. The fit and these sums took 18 s on 16 CPUs (AMD EPYC).

For holes, axes 1, 2 and 3 lie along (−0.95, 0.30, 0.00), (−0.30, −0.95, 0.00) and [0 0 1].

| T (K) | Per cm³ | S₁ | S₂ | S₃ | A₂₃ | A₁₃ | A₁₂ | r₃ |
| --- | --- | --- | --- | --- | --- | --- | --- | --- |
| 300 | 10¹⁷ | 5.502 | 5.500 | 3.891×10⁻⁵ | 2.886×10⁻⁴ | 2.887×10⁻⁴ | 30.35 | 1.00 |
| 300 | 10¹⁹ | 5.437 | 5.436 | 1.749×10⁻⁵ | 1.379×10⁻⁴ | 1.380×10⁻⁴ | 29.67 | 1.00 |
| 300 | 10²⁰ | 5.270 | 5.268 | 2.162×10⁻⁷ | 2.395×10⁻⁶ | 2.445×10⁻⁶ | 28.78 | 1.04 |
| 600 | 10¹⁷ | 5.348 | 5.347 | 1.124×10⁻⁵ | 8.731×10⁻⁵ | 8.738×10⁻⁵ | 29.05 | 1.02 |
| 600 | 10¹⁹ | 5.324 | 5.322 | 7.385×10⁻⁶ | 5.894×10⁻⁵ | 5.900×10⁻⁵ | 28.85 | 1.02 |
| 600 | 10²⁰ | 5.225 | 5.224 | 4.859×10⁻⁷ | 4.694×10⁻⁶ | 4.784×10⁻⁶ | 28.47 | 1.04 |
| 900 | 10¹⁷ | 5.254 | 5.253 | 4.977×10⁻⁶ | 3.934×10⁻⁵ | 3.942×10⁻⁵ | 28.45 | 1.03 |
| 900 | 10¹⁹ | 5.240 | 5.239 | 3.820×10⁻⁶ | 3.056×10⁻⁵ | 3.065×10⁻⁵ | 28.36 | 1.03 |
| 900 | 10²⁰ | 5.145 | 5.144 | 6.285×10⁻⁷ | 4.882×10⁻⁶ | 4.985×10⁻⁶ | 27.83 | 1.05 |

For electrons, axes 1, 2 and 3 lie along [1 0 0], [−1 2 0] and [0 0 1].

| T (K) | Per cm³ | S₁ | S₂ | S₃ | A₂₃ | A₁₃ | A₁₂ | r₃ |
| --- | --- | --- | --- | --- | --- | --- | --- | --- |
| 300 | 10¹⁷ | 1.824 | 1.824 | 1.145×10⁻⁷ | 1.504×10⁻⁷ | 1.815×10⁻⁷ | 3.289 | 0.99 |
| 300 | 10¹⁹ | 1.829 | 1.829 | 1.017×10⁻⁷ | 1.140×10⁻⁷ | 1.469×10⁻⁷ | 3.306 | 0.99 |
| 300 | 10²⁰ | 1.876 | 1.876 | 6.450×10⁻⁸ | −6.144×10⁻⁸ | −6.037×10⁻⁹ | 3.464 | 0.98 |
| 600 | 10¹⁷ | 1.899 | 1.899 | 1.724×10⁻⁷ | −2.114×10⁻⁷ | −1.293×10⁻⁷ | 3.536 | 0.98 |
| 600 | 10¹⁹ | 1.902 | 1.902 | 1.746×10⁻⁷ | −2.239×10⁻⁷ | −1.401×10⁻⁷ | 3.545 | 0.98 |
| 600 | 10²⁰ | 1.925 | 1.925 | 2.091×10⁻⁷ | −3.348×10⁻⁷ | −2.340×10⁻⁷ | 3.618 | 0.98 |
| 900 | 10¹⁷ | 1.924 | 1.924 | 6.412×10⁻⁷ | −1.094×10⁻⁶ | −9.758×10⁻⁷ | 3.600 | 0.97 |
| 900 | 10¹⁹ | 1.925 | 1.925 | 6.540×10⁻⁷ | −1.120×10⁻⁶ | −1.000×10⁻⁶ | 3.603 | 0.97 |
| 900 | 10²⁰ | 1.935 | 1.935 | 7.910×10⁻⁷ | −1.387×10⁻⁶ | −1.255×10⁻⁶ | 3.631 | 0.97 |

### Limits

A mass's error bar is its largest change when a tenth of the k-points is left out of the fit. That covers the sampling alone, and not the functional or the model. Along [0 0 1] the holes' mass is over 3, so their motion that way would be by hopping, and band transport's values along it aren't to be believed. Along [0 0 1] the electrons' mass is over 3, so their motion that way would be by hopping, and band transport's values along it aren't to be believed. Spin–orbit coupling is left out of S4, though heavy elements make up much of a band edge in the run that relaxed the cell, so that side's mass is uncertain. The 4f electrons are held in the core, so their levels and moments, which may trap or scatter carriers, are left out. No Boltzmann mobility is given. It would need the static permittivity and the elastic constants of this cell from DFT. Whether the crystal can be doped is a question for its defects.

Further known sources of error: the mesh of k-points or wave vectors; the form of the fit or interpolation.

## Thermoelectric transport in Tb2H5Cl (S4)

The bands are VASP's, in r²SCAN, with a Hubbard U where the polymorph has one.

The values are those of state S4, which stands for the polymorph. The bands, and any rates of scattering, are those of the calculation of the carriers.

### From the bands alone

The Seebeck coefficient S is the mean entropy that a carrier takes with it, over its charge. It depends on how the time between collisions changes with energy, and not on its size, so with few carriers, all of one kind, the bands nearly settle it. Rigid bands are filled to each doping. Two simple models show how much it hangs on the scattering: one time for all carriers, and a rate in proportion to the density of states, as sound waves give. σ/τ is the conductivity for each second of that one time. A mean S is tr(σS)/tr σ, in which each direction counts by its conductivity, so off-diagonal terms can put it outside the three entries shown. The second model's rate can turn the sign of S, which is that model's doing and no prediction. Where heat excites about as many carriers as the doping gives, electrons and holes cancel in S, which then hangs on the gap and on the ratio of their times.

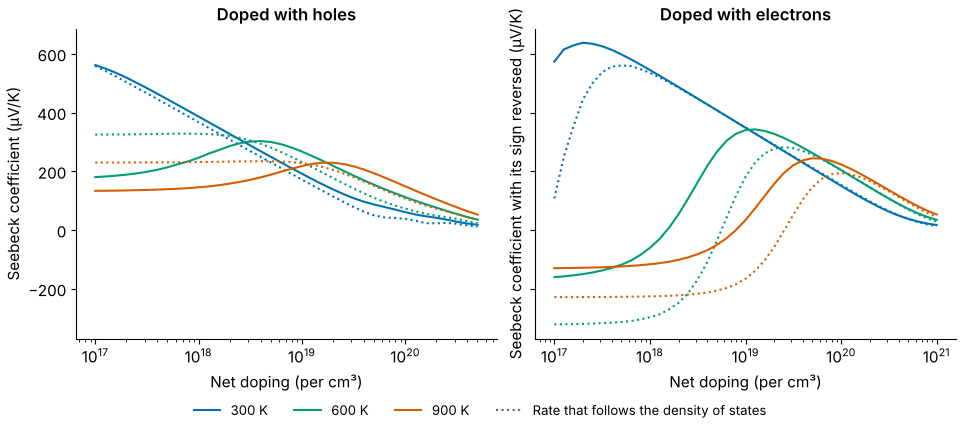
The Seebeck coefficient of Tb2H5Cl (S4) from its bands alone, for grains side by side. Solid lines give every carrier the same time between collisions, and dotted ones a rate of scattering in proportion to the density of states.

With holes, BoltzTraP2's sums give the following, with S in μV/K:

| T (K) | Net doping per cm³ | Fermi level into the band (eV) | S xx | S yy | S zz | Mean S | Mean S in the second model | σ/τ (S/(m s)) |
| --- | --- | --- | --- | --- | --- | --- | --- | --- |
| 300 | 10¹⁷ | −0.119 | +562 | +562 | +442 | +562 | +559 | 1.09×10¹⁶ |
| 300 | 3×10¹⁷ | −0.091 | +487 | +487 | +350 | +487 | +470 | 3.12×10¹⁶ |
| 300 | 10¹⁸ | −0.059 | +386 | +386 | +245 | +386 | +367 | 1.03×10¹⁷ |
| 300 | 3×10¹⁸ | −0.028 | +292 | +292 | +147 | +292 | +273 | 3.09×10¹⁷ |
| 300 | 10¹⁹ | +0.011 | +192 | +192 | +28 | +192 | +172 | 1.02×10¹⁸ |
| 300 | 3×10¹⁹ | +0.064 | +111 | +111 | −97 | +111 | +82 | 3.00×10¹⁸ |
| 300 | 10²⁰ | +0.171 | +61 | +61 | −25 | +61 | +38 | 9.90×10¹⁸ |
| 300 | 3×10²⁰ | +0.351 | +30 | +30 | −55 | +30 | +22 | 2.88×10¹⁹ |
| 600 | 10¹⁷ | −0.139 | +180 | +180 | +248 | +180 | +325 | 2.17×10¹⁷ |
| 600 | 3×10¹⁷ | −0.135 | +197 | +197 | +244 | +197 | +326 | 2.24×10¹⁷ |
| 600 | 10¹⁸ | −0.124 | +246 | +246 | +230 | +246 | +327 | 2.56×10¹⁷ |
| 600 | 3×10¹⁸ | −0.095 | +300 | +300 | +188 | +300 | +307 | 3.90×10¹⁷ |
| 600 | 10¹⁹ | −0.035 | +267 | +267 | +97 | +267 | +231 | 1.03×10¹⁸ |
| 600 | 3×10¹⁹ | +0.038 | +189 | +189 | −10 | +189 | +145 | 2.98×10¹⁸ |
| 600 | 10²⁰ | +0.158 | +112 | +112 | −67 | +112 | +73 | 9.82×10¹⁸ |
| 600 | 3×10²⁰ | +0.346 | +57 | +57 | +73 | +57 | +39 | 2.83×10¹⁹ |
| 900 | 10¹⁷ | −0.121 | +133 | +133 | +44 | +133 | +229 | 1.10×10¹⁸ |
| 900 | 3×10¹⁷ | −0.120 | +136 | +136 | +46 | +136 | +230 | 1.10×10¹⁸ |
| 900 | 10¹⁸ | −0.117 | +145 | +145 | +50 | +145 | +231 | 1.13×10¹⁸ |
| 900 | 3×10¹⁸ | −0.107 | +169 | +169 | +60 | +169 | +234 | 1.20×10¹⁸ |
| 900 | 10¹⁹ | −0.073 | +218 | +218 | +71 | +218 | +228 | 1.57×10¹⁸ |
| 900 | 3×10¹⁹ | +0.001 | +219 | +219 | +40 | +219 | +183 | 3.17×10¹⁸ |
| 900 | 10²⁰ | +0.136 | +149 | +149 | +24 | +149 | +107 | 9.71×10¹⁸ |
| 900 | 3×10²⁰ | +0.337 | +80 | +80 | +386 | +80 | +56 | 2.76×10¹⁹ |

With four different tenths of the k-points left out of the fit, the mean S at 300 K and 10¹⁹ holes per cm³ is +191.5, +191.6, +191.6 and +193.8.

With electrons, BoltzTraP2's sums give the following, with S in μV/K:

| T (K) | Net doping per cm³ | Fermi level into the band (eV) | S xx | S yy | S zz | Mean S | Mean S in the second model | σ/τ (S/(m s)) |
| --- | --- | --- | --- | --- | --- | --- | --- | --- |
| 300 | 10¹⁷ | −0.167 | −573 | −573 | +625 | −573 | −108 | 3.97×10¹⁵ |
| 300 | 3×10¹⁷ | −0.140 | −628 | −628 | +270 | −628 | −532 | 1.05×10¹⁶ |
| 300 | 10¹⁸ | −0.109 | −545 | −545 | −294 | −545 | −535 | 3.43×10¹⁶ |
| 300 | 3×10¹⁸ | −0.080 | −452 | −452 | −353 | −452 | −451 | 1.03×10¹⁷ |
| 300 | 10¹⁹ | −0.048 | −348 | −348 | −278 | −348 | −349 | 3.43×10¹⁷ |
| 300 | 3×10¹⁹ | −0.015 | −253 | −253 | −215 | −253 | −255 | 1.04×10¹⁸ |
| 300 | 10²⁰ | +0.030 | −150 | −150 | −221 | −150 | −154 | 3.52×10¹⁸ |
| 300 | 3×10²⁰ | +0.111 | −66 | −66 | −142 | −66 | −68 | 1.10×10¹⁹ |
| 300 | 10²¹ | +0.376 | −17 | −17 | −151 | −17 | −13 | 3.54×10¹⁹ |
| 600 | 10¹⁷ | −0.230 | +161 | +161 | +251 | +161 | +322 | 2.11×10¹⁷ |
| 600 | 3×10¹⁷ | −0.226 | +140 | +140 | +254 | +140 | +318 | 2.05×10¹⁷ |
| 600 | 10¹⁸ | −0.215 | +61 | +61 | +263 | +61 | +297 | 1.93×10¹⁷ |
| 600 | 3×10¹⁸ | −0.187 | −150 | −150 | +257 | −150 | +180 | 2.00×10¹⁷ |
| 600 | 10¹⁹ | −0.133 | −340 | −340 | +10 | −340 | −181 | 3.90×10¹⁷ |
| 600 | 3×10¹⁹ | −0.073 | −301 | −301 | −389 | −301 | −280 | 1.09×10¹⁸ |
| 600 | 10²⁰ | +0.003 | −204 | −204 | −436 | −204 | −204 | 3.62×10¹⁸ |
| 600 | 3×10²⁰ | +0.106 | −111 | −111 | −365 | −111 | −111 | 1.11×10¹⁹ |
| 600 | 10²¹ | +0.374 | −35 | −35 | −170 | −35 | −28 | 3.51×10¹⁹ |
| 900 | 10¹⁷ | −0.249 | +130 | +130 | +43 | +130 | +229 | 1.09×10¹⁸ |
| 900 | 3×10¹⁷ | −0.248 | +127 | +127 | +41 | +127 | +228 | 1.09×10¹⁸ |
| 900 | 10¹⁸ | −0.245 | +117 | +117 | +36 | +117 | +226 | 1.07×10¹⁸ |
| 900 | 3×10¹⁸ | −0.235 | +85 | +85 | +17 | +85 | +218 | 1.03×10¹⁸ |
| 900 | 10¹⁹ | −0.203 | −34 | −34 | −74 | −34 | +166 | 9.83×10¹⁷ |
| 900 | 3×10¹⁹ | −0.139 | −215 | −215 | −345 | −215 | −39 | 1.37×10¹⁸ |
| 900 | 10²⁰ | −0.037 | −223 | −223 | −492 | −223 | −194 | 3.71×10¹⁸ |
| 900 | 3×10²⁰ | +0.091 | −140 | −140 | −403 | −140 | −135 | 1.10×10¹⁹ |
| 900 | 10²¹ | +0.371 | −53 | −53 | −167 | −53 | −44 | 3.47×10¹⁹ |

With four different tenths of the k-points left out of the fit, the mean S at 300 K and 10¹⁹ electrons per cm³ is −348.0, −348.1, −348.1 and −348.1.

### Limits

The error bar on a Seebeck coefficient from the bands alone is its largest change when a tenth of the k-points is left out of the fit. That covers the sampling alone, and not the functional or the model. Along [0 0 1] the holes' mass is over 3, so their motion that way would be by hopping, and band transport's values along it aren't to be believed. Along [0 0 1] the electrons' mass is over 3, so their motion that way would be by hopping, and band transport's values along it aren't to be believed. Spin–orbit coupling is left out of S4, though heavy elements make up much of a band edge in the run that relaxed the cell, so that side's mass is uncertain. The 4f electrons are held in the core, so their levels and moments, which may trap or scatter carriers, are left out. No power factor is given. It would need the static permittivity and the elastic constants of this cell from DFT. The bands are taken as rigid, and as they are at 0 K. Whether the crystal can be doped so far, or survives these temperatures, isn't decided here.
